# Simulated properties of Sc3Si2As3F32, polymorph S3

The nominal charges in Sc3Si2As3F32 are Sc +3, Si +4, As +5 and F -1. A structure search gave the polymorphs and their orderings their names. “The learned potential” is the interatomic potential of that search. Our DFT code, like VASP, is a plane-wave DFT code. These logs supplement a report on the compound, whose other calculations supply the inputs that aren't derived here.

S3, an ordered state, as relaxed in r²SCAN+rVV10 with no U, in fractional coordinates:
P1; a 7.359, b 7.533, c 11.162, α 76.5, β 71.7, γ 75.2
Sc 0.845 0.931 0.508
Sc 0.213 0.580 0.471
Sc 0.333 0.047 0.469
Si 0.033 0.044 0.156
Si 0.942 0.608 0.912
As 0.703 0.471 0.530
As 0.408 0.953 0.799
As 0.413 0.389 0.158
F 0.491 0.720 0.808
F 0.238 0.918 0.151
F 0.703 0.371 0.683
F 0.702 0.571 0.377
F 0.329 0.938 0.657
F 0.293 0.299 0.512
F 0.341 0.804 0.421
F 0.335 0.192 0.288
F 0.443 0.516 0.576
F 0.862 0.604 0.059
F 0.962 0.438 0.486
F 0.690 0.691 0.567
F 0.019 0.769 0.381
F 0.884 0.935 0.149
F 0.049 0.217 0.048
F 0.957 0.117 0.289
F 0.170 0.545 0.873
F 0.888 0.812 0.842
F 0.712 0.256 0.492
F 0.016 0.707 0.606
F 0.623 0.000 0.426
F 0.044 0.057 0.518
F 0.360 0.521 0.290
F 0.170 0.460 0.168
F 0.638 0.306 0.185
F 0.454 0.248 0.050
F 0.477 0.578 0.052
F 0.852 0.476 0.868
F 0.180 0.930 0.895
F 0.646 0.976 0.679
F 0.501 0.971 0.915
F 0.340 0.187 0.757
Sc has 6 or 7 F at 1.97–2.31 Å (uncounted ones from 2.38); Si has 4 F at 1.55–1.59 Å; As has 6 F at 1.69–1.89 Å.
By those neighbours, the Sc polyhedra share corners and edges with one another and form sheets; no two Si share an anion; no two As share an anion. All the bonds between cations and anions together form isolated groups and sheets.

A calculation below may use another cell or other axes, or relax the structure again.

## Charges and bonding of Sc3Si2As3F32 in polymorph S3

It is one ordered structure, in space group P1.

Bader's analysis divides space at the surfaces across which the electron density has no gradient, so that each nucleus has a basin. The basins were found in the density of all electrons, rebuilt from the projector-augmented waves, with the weights of Yu and Trinkle in critic2. The smooth valence density was then added up in them, since a grid can't resolve the cusps at the nuclei.

The cell has 40 atoms, and these vectors in Å, which fix the axes x, y and z and all fractional coordinates: a₁ = (7.3588, 0.0181, 0.0042); a₂ = (1.9055, 7.2878, 0.0273); a₃ = (3.4938, 1.7318, 10.4590). The density is that of r²SCAN+rVV10 in VASP at 600 eV, on a 3×3×2 mesh of k-points, and is tabulated on a grid of 108×108×160 points.

```
       N       E                     dE             d eps       ncg     rms          rms(c)
DAV:   1    -0.316071053067E+03   -0.31607E+03   -0.69710E+00  6416   0.197E+01    0.384E+00
DAV:   2    -0.315917967610E+03    0.15309E+00   -0.67978E-01  6920   0.671E+00    0.260E+00
DAV:   3    -0.315914003643E+03    0.39640E-02   -0.12559E-01  7200   0.236E+00    0.125E+00
DAV:   4    -0.315914215817E+03   -0.21217E-03   -0.21120E-02  6992   0.134E+00    0.293E-01
DAV:   5    -0.315913720235E+03    0.49558E-03   -0.55627E-03  7400   0.599E-01    0.969E-02
DAV:   6    -0.315913686484E+03    0.33751E-04   -0.99350E-04  6936   0.263E-01    0.503E-02
DAV:   7    -0.315913651237E+03    0.35246E-04   -0.68670E-05  4736   0.103E-01    0.264E-02
DAV:   8    -0.315913622553E+03    0.28684E-04   -0.61833E-05  4488   0.871E-02    0.975E-03
DAV:   9    -0.315913618644E+03    0.39096E-05   -0.69504E-05  4168   0.581E-02
   1 F= -.31591362E+03 E0= -.31591362E+03  d E =-.300312E-34
```

This is critic2's table, with the atoms in order of atomic number. Volumes are in bohr³, each of 0.14818 Å³. The last column has the valence electrons in each basin, and the columns cp, ncp and mult, which label the sites, aren't used. Nor are Pop and Lap, the sums of the whole density and its Laplacian, which the cusps spoil.

```
* Integrated atomic properties
# Integrable properties 1 to 4
# Id   cp   ncp   Name  Z   mult     Volume            Pop             Lap          electrons
  1    1    1      F    9   --   9.85595559E+01  9.68721273E+00  3.48559481E+00  7.63729063E+00
  2    2    2      F    9   --   1.18901813E+02  9.91774682E+00 -1.43467918E+00  7.81816059E+00
  3    3    3      F    9   --   1.32008738E+02  9.77502095E+00 -1.32518553E+00  7.63076718E+00
  4    4    4      F    9   --   1.17032263E+02  9.62433365E+00  1.60496170E+00  7.64565987E+00
  5    5    5      F    9   --   9.86304342E+01  9.70466236E+00  8.02675506E+00  7.72308529E+00
  6    6    6      F    9   --   9.86804871E+01  9.71520277E+00 -6.50402179E+00  7.73950619E+00
  7    7    7      F    9   --   1.03672411E+02  9.75998999E+00 -6.81286103E+00  7.74241591E+00
  8    8    8      F    9   --   9.62924986E+01  9.78036548E+00  1.00068375E-01  7.72161169E+00
  9    9    9      F    9   --   9.30024972E+01  9.73269564E+00 -1.49247544E+00  7.70439025E+00
  10   10   10     F    9   --   1.29695075E+02  9.80713635E+00  2.14343350E-02  7.81929137E+00
  11   11   11     F    9   --   9.15595176E+01  9.70483612E+00 -6.57857695E-01  7.71238257E+00
  12   12   12     F    9   --   7.88177016E+01  9.64467064E+00  1.00044458E+01  7.71187454E+00
  13   13   13     F    9   --   8.86455510E+01  1.00509249E+01 -4.10937419E-01  7.73247907E+00
  14   14   14     F    9   --   1.44256855E+02  9.83276482E+00 -3.30698430E-01  7.81657888E+00
  15   15   15     F    9   --   1.12248666E+02  9.76638722E+00  9.33092885E-02  7.81928072E+00
  16   16   16     F    9   --   9.87706423E+01  9.79630066E+00  5.77472623E-01  7.83465636E+00
  17   17   17     F    9   --   1.25127742E+02  9.84129673E+00 -1.44033605E-01  7.82370135E+00
  18   18   18     F    9   --   1.29103361E+02  9.81062694E+00  6.12627478E-01  7.82511536E+00
  19   19   19     F    9   --   8.58461730E+01  9.66793915E+00  1.86732837E+00  7.70365467E+00
  20   20   20     F    9   --   1.02881175E+02  9.75938747E+00 -3.50041329E-01  7.73128193E+00
  21   21   21     F    9   --   9.62376446E+01  9.81427114E+00 -2.39347325E+00  7.73438025E+00
  22   22   22     F    9   --   1.01597811E+02  9.82221366E+00 -1.16257149E+00  7.73642388E+00
  23   23   23     F    9   --   9.44312761E+01  9.69836241E+00  6.71902287E-01  7.71718443E+00
  24   24   24     F    9   --   1.11448628E+02  9.63695896E+00 -1.95348054E-01  7.65050904E+00
  25   25   25     F    9   --   1.05336327E+02  9.68437156E+00 -1.81396751E+00  7.66068170E+00
  26   26   26     F    9   --   1.34009775E+02  9.78417856E+00  5.28080344E-01  7.65078265E+00
  27   27   27     F    9   --   1.06347237E+02  9.56953062E+00  1.43554722E-01  7.65209020E+00
  28   28   28     F    9   --   1.39929130E+02  9.86063075E+00  2.39226940E+00  7.82467023E+00
  29   29   29     F    9   --   1.16412352E+02  9.60027292E+00 -4.38021032E-01  7.67139349E+00
  30   30   30     F    9   --   8.70626195E+01  9.66597122E+00  1.76229201E-01  7.71295288E+00
  31   31   31     F    9   --   1.16301973E+02  9.66076498E+00  5.87274978E-01  7.65135693E+00
  32   32   32     F    9   --   1.15351823E+02  9.67429321E+00  2.10446717E+00  7.64658278E+00
  33   33   33     Si   14  --   1.88124977E+01  1.05298394E+01 -5.77243978E-01  7.03819573E-01
  34   34   34     Si   14  --   1.91045498E+01  1.05289255E+01 -2.18034697E-01  7.05677873E-01
  35   35   35     Sc   21  --   5.51721673E+01  1.80699672E+01 -3.76952491E-01  8.71590959E+00
  36   36   36     Sc   21  --   5.72956466E+01  1.84730615E+01 -8.49859964E-01  8.71933726E+00
  37   37   37     Sc   21  --   5.61562962E+01  2.49727562E+01  1.74976605E+01  8.71882813E+00
  38   38   38     As   33  --   3.43448195E+01  3.51052840E+01 -1.08095103E+01  1.17316226E+01
  39   39   39     As   33  --   3.52779720E+01  3.68571377E+01 -1.14209438E+01  1.17515338E+01
  40   40   40     As   33  --   3.54594140E+01  2.91598395E+01 -7.76718526E-01  1.17510812E+01
------------------------------------------------------------------------------------------------
  Sum                            3.77982312E+03  4.95548132E+02 -1.31673561E-11  3.10000003E+02
```

critic2 took 7.1 s, reading the grids included, with 16 threads (AMD EPYC).

The basins hold 310.000 of the cell's 310 valence electrons, and fill 560.11 of its 560.11 Å³. An atom's charge is the valence count that the calculation gives it, less the electrons N in its basin. Its radius is that of a sphere of the basin's volume.

| Site | Atoms | Fractional position | Valence | N | Charge (e) | Volume (Å³) | Radius (Å) |
| --- | --- | --- | --- | --- | --- | --- | --- |
| Sc1 | 1 | 0.845 0.931 0.508 | 11 | 8.716 | +2.284 | 8.18 | 1.25 |
| Sc2 | 1 | 0.213 0.580 0.471 | 11 | 8.719 | +2.281 | 8.49 | 1.27 |
| Sc3 | 1 | 0.333 0.047 0.469 | 11 | 8.719 | +2.281 | 8.32 | 1.26 |
| Si1 | 1 | 0.033 0.044 0.156 | 4 | 0.704 | +3.296 | 2.79 | 0.87 |
| Si2 | 1 | 0.942 0.608 0.912 | 4 | 0.706 | +3.294 | 2.83 | 0.88 |
| As1 | 1 | 0.703 0.471 0.530 | 15 | 11.732 | +3.268 | 5.09 | 1.07 |
| As2 | 1 | 0.408 0.953 0.799 | 15 | 11.752 | +3.248 | 5.23 | 1.08 |
| As3 | 1 | 0.413 0.389 0.158 | 15 | 11.751 | +3.249 | 5.25 | 1.08 |
| F1 | 1 | 0.491 0.720 0.808 | 7 | 7.637 | -0.637 | 14.61 | 1.52 |
| F2 | 1 | 0.238 0.918 0.151 | 7 | 7.818 | -0.818 | 17.62 | 1.61 |
| F3 | 1 | 0.703 0.371 0.683 | 7 | 7.631 | -0.631 | 19.56 | 1.67 |
| F4 | 1 | 0.702 0.571 0.377 | 7 | 7.646 | -0.646 | 17.34 | 1.61 |
| F5 | 1 | 0.329 0.938 0.657 | 7 | 7.723 | -0.723 | 14.62 | 1.52 |
| F6 | 1 | 0.293 0.299 0.512 | 7 | 7.739 | -0.739 | 14.62 | 1.52 |
| F7 | 1 | 0.341 0.804 0.421 | 7 | 7.742 | -0.742 | 15.36 | 1.54 |
| F8 | 1 | 0.335 0.192 0.288 | 7 | 7.722 | -0.722 | 14.27 | 1.50 |
| F9 | 1 | 0.443 0.516 0.576 | 7 | 7.704 | -0.704 | 13.78 | 1.49 |
| F10 | 1 | 0.862 0.604 0.059 | 7 | 7.819 | -0.819 | 19.22 | 1.66 |
| F11 | 1 | 0.962 0.438 0.486 | 7 | 7.712 | -0.712 | 13.57 | 1.48 |
| F12 | 1 | 0.690 0.691 0.567 | 7 | 7.712 | -0.712 | 11.68 | 1.41 |
| F13 | 1 | 0.019 0.769 0.381 | 7 | 7.732 | -0.732 | 13.14 | 1.46 |
| F14 | 1 | 0.884 0.935 0.149 | 7 | 7.817 | -0.817 | 21.38 | 1.72 |
| F15 | 1 | 0.049 0.217 0.048 | 7 | 7.819 | -0.819 | 16.63 | 1.58 |
| F16 | 1 | 0.957 0.117 0.289 | 7 | 7.835 | -0.835 | 14.64 | 1.52 |
| F17 | 1 | 0.170 0.545 0.873 | 7 | 7.824 | -0.824 | 18.54 | 1.64 |
| F18 | 1 | 0.888 0.812 0.842 | 7 | 7.825 | -0.825 | 19.13 | 1.66 |
| F19 | 1 | 0.712 0.256 0.492 | 7 | 7.704 | -0.704 | 12.72 | 1.45 |
| F20 | 1 | 0.016 0.707 0.606 | 7 | 7.731 | -0.731 | 15.25 | 1.54 |
| F21 | 1 | 0.623 0.000 0.426 | 7 | 7.734 | -0.734 | 14.26 | 1.50 |
| F22 | 1 | 0.044 0.057 0.518 | 7 | 7.736 | -0.736 | 15.06 | 1.53 |
| F23 | 1 | 0.360 0.521 0.290 | 7 | 7.717 | -0.717 | 13.99 | 1.49 |
| F24 | 1 | 0.170 0.460 0.168 | 7 | 7.651 | -0.651 | 16.52 | 1.58 |
| F25 | 1 | 0.638 0.306 0.185 | 7 | 7.661 | -0.661 | 15.61 | 1.55 |
| F26 | 1 | 0.454 0.248 0.050 | 7 | 7.651 | -0.651 | 19.86 | 1.68 |
| F27 | 1 | 0.477 0.578 0.052 | 7 | 7.652 | -0.652 | 15.76 | 1.56 |
| F28 | 1 | 0.852 0.476 0.868 | 7 | 7.825 | -0.825 | 20.74 | 1.70 |
| F29 | 1 | 0.180 0.930 0.895 | 7 | 7.671 | -0.671 | 17.25 | 1.60 |
| F30 | 1 | 0.646 0.976 0.679 | 7 | 7.713 | -0.713 | 12.90 | 1.45 |
| F31 | 1 | 0.501 0.971 0.915 | 7 | 7.651 | -0.651 | 17.23 | 1.60 |
| F32 | 1 | 0.340 0.187 0.757 | 7 | 7.647 | -0.647 | 17.09 | 1.60 |

For an error bar the charges were found again in r²SCAN with lighter settings: 500 eV, a 2×2×1 mesh, a grid of 90×90×144 points and no rVV10.

```
* Integrated atomic properties
# Integrable properties 1 to 4
# Id   cp   ncp   Name  Z   mult     Volume            Pop             Lap          electrons
  1    1    1      F    9   --   9.89201262E+01  9.65954550E+00  1.64683535E-01  7.63555463E+00
  2    2    2      F    9   --   1.16372427E+02  9.72133088E+00 -1.79740178E-01  7.81494918E+00
  3    3    3      F    9   --   1.30388611E+02  9.51951416E+00 -3.45541990E-01  7.63203014E+00
  4    4    4      F    9   --   1.17186195E+02  9.54810768E+00 -1.72207990E-01  7.64769639E+00
  5    5    5      F    9   --   9.88846584E+01  9.61348751E+00  1.27271098E+00  7.72696742E+00
  6    6    6      F    9   --   9.83684630E+01  9.75867371E+00 -6.57021087E-01  7.73977799E+00
  7    7    7      F    9   --   1.03182142E+02  9.63472406E+00  5.05240915E-01  7.74276795E+00
  8    8    8      F    9   --   9.60751633E+01  9.67211824E+00  7.31254017E-02  7.72367289E+00
  9    9    9      F    9   --   9.29063822E+01  9.67578135E+00  4.90446251E-01  7.70421213E+00
  10   10   10     F    9   --   1.30841076E+02  9.71744859E+00 -4.98883501E-01  7.81909929E+00
  11   11   11     F    9   --   9.10045079E+01  9.61583459E+00 -6.54741775E-01  7.71142180E+00
  12   12   12     F    9   --   7.86056927E+01  9.72186099E+00  6.95260802E-01  7.71064952E+00
  13   13   13     F    9   --   8.85585252E+01  9.73509314E+00 -1.48072234E-02  7.73364663E+00
  14   14   14     F    9   --   1.41953163E+02  9.76017901E+00 -1.94361070E+00  7.81479912E+00
  15   15   15     F    9   --   1.11662072E+02  9.73456735E+00 -2.85227940E-01  7.81690228E+00
  16   16   16     F    9   --   9.89923373E+01  9.76193402E+00 -6.68654237E-01  7.83426951E+00
  17   17   17     F    9   --   1.24764106E+02  9.93492475E+00  7.26840010E-01  7.82250193E+00
  18   18   18     F    9   --   1.27472566E+02  1.00099601E+01 -8.14659681E-02  7.82329154E+00
  19   19   19     F    9   --   8.54315558E+01  1.02146265E+01  1.99711671E-01  7.70136884E+00
  20   20   20     F    9   --   1.03742099E+02  9.61916138E+00  5.46490785E-02  7.73342421E+00
  21   21   21     F    9   --   9.60521975E+01  9.89011158E+00  1.37540912E+00  7.73495843E+00
  22   22   22     F    9   --   1.01192847E+02  9.82231438E+00  8.13646750E-01  7.73704005E+00
  23   23   23     F    9   --   9.44969354E+01  9.69265713E+00  4.47385297E-02  7.72051037E+00
  24   24   24     F    9   --   1.11504324E+02  9.55643205E+00  3.88864801E+00  7.64871774E+00
  25   25   25     F    9   --   1.05541308E+02  9.54594355E+00  1.03345135E-01  7.65934487E+00
  26   26   26     F    9   --   1.33426020E+02  9.63352958E+00 -6.10454851E-01  7.65079520E+00
  27   27   27     F    9   --   1.05958916E+02  9.68135669E+00 -4.59208684E-01  7.65080343E+00
  28   28   28     F    9   --   1.36798083E+02  9.84266829E+00  6.50608678E-01  7.82248184E+00
  29   29   29     F    9   --   1.14386376E+02  9.72105637E+00  7.34065793E-01  7.67059060E+00
  30   30   30     F    9   --   8.71241625E+01  9.90468082E+00  3.39658381E-01  7.71530025E+00
  31   31   31     F    9   --   1.16041685E+02  9.61744631E+00 -3.77981934E-01  7.65190743E+00
  32   32   32     F    9   --   1.13703957E+02  9.65359717E+00  9.44006267E-01  7.64447526E+00
  33   33   33     Si   14  --   1.89545301E+01  1.08438792E+01  2.28633353E+00  7.09757762E-01
  34   34   34     Si   14  --   1.92698411E+01  1.06406802E+01 -3.08188943E-01  7.11247168E-01
  35   35   35     Sc   21  --   5.52026250E+01  2.11999821E+01 -1.24173259E+00  8.71326074E+00
  36   36   36     Sc   21  --   5.71982260E+01  2.01159546E+01 -3.53034226E-01  8.71541228E+00
  37   37   37     Sc   21  --   5.62525117E+01  1.81950255E+01  9.61394712E-01  8.71691359E+00
  38   38   38     As   33  --   3.42971825E+01  2.81428885E+01 -2.29541253E+00  1.17333959E+01
  39   39   39     As   33  --   3.51446345E+01  2.87356483E+01 -1.81821590E+00  1.17500983E+01
  40   40   40     As   33  --   3.53715908E+01  3.29497476E+01 -2.67341383E+00  1.17507440E+01
  41    --   --    ??   --  --   3.28284451E-01  2.39822738E-04 -1.32804720E-01  2.40230859E-04
  42    --   --    ??   --  --   1.57914044E+00  4.33084619E-04  1.00785099E-01  4.33829149E-04
  43    --   --    ??   --  --   3.15629907E+00  6.85840336E-04 -3.20951209E-02  6.83027995E-04
  44    --   --    ??   --  --   1.96484396E+00  3.25567342E-04  2.05398291E-02  3.23891080E-04
  45    --   --    ??   --  --   1.87722592E+00  5.53425703E-04 -1.62407167E-01  5.51874332E-04
  46    --   --    ??   --  --   5.22687419E-01  1.72503571E-04 -3.74056015E-03  1.73184183E-04
  47    --   --    ??   --  --   9.08279168E-01  1.20804243E-04 -6.45741000E-02  1.19840288E-04
  48    --   --    ??   --  --   3.52134972E+00  3.74651874E-04 -2.27831241E-01  3.71778938E-04
  49    --   --    ??   --  --   2.73518709E+00  3.33590487E-04 -1.82849484E-01  3.35326588E-04
------------------------------------------------------------------------------------------------
  Sum                            3.77982312E+03  4.82017713E+02 -6.09792772E-12  3.09999992E+02
```

critic2 took 3.2 s, reading the grids included, with 16 threads (Intel(R) Xeon(R) Processor).

Then they were found with those settings in the hybrid HSE06.

```
       N       E                     dE             d eps       ncg     rms          rms(c)
DAV:   1    -0.285597935984E+03   -0.28560E+03   -0.52158E+00  2292   0.169E+01    0.427E+00
DAV:   2    -0.285653860876E+03   -0.55925E-01   -0.51888E-01  2524   0.584E+00    0.331E+00
DAV:   3    -0.285644831158E+03    0.90297E-02   -0.42019E-02  2640   0.117E+00    0.249E+00
DAV:   4    -0.285639138351E+03    0.56928E-02   -0.29092E-03  1252   0.471E-01    0.185E+00
DAV:   5    -0.285636063245E+03    0.30751E-02   -0.32434E-03  1340   0.389E-01    0.136E+00
DAV:   6    -0.285634416483E+03    0.16468E-02   -0.97558E-04   944   0.327E-01    0.101E+00
DAV:   7    -0.285633541123E+03    0.87536E-03   -0.99343E-04   864   0.321E-01    0.746E-01
DAV:   8    -0.285633097497E+03    0.44363E-03   -0.85064E-04   856   0.302E-01    0.548E-01
DAV:   9    -0.285632887134E+03    0.21036E-03   -0.78510E-04   764   0.283E-01    0.402E-01
DAV:  10    -0.285632796103E+03    0.91031E-04   -0.66225E-04   752   0.270E-01    0.293E-01
DAV:  11    -0.285632765668E+03    0.30435E-04   -0.55851E-04   752   0.239E-01    0.214E-01
DAV:  12    -0.285632762132E+03    0.35360E-05   -0.43901E-04   752   0.222E-01    0.155E-01
DAV:  13    -0.285632769804E+03   -0.76715E-05   -0.34651E-04   752   0.189E-01    0.113E-01
DAV:  14    -0.285632780515E+03   -0.10711E-04   -0.26246E-04   752   0.173E-01
   1 F= -.28563278E+03 E0= -.28563278E+03  d E =-.683339E-11
```

```
* Integrated atomic properties
# Integrable properties 1 to 4
# Id   cp   ncp   Name  Z   mult     Volume            Pop             Lap          electrons
  1    1    1      F    9   --   9.90359469E+01  9.66814817E+00  1.70702660E-01  7.64449483E+00
  2    2    2      F    9   --   1.16359143E+02  9.71886759E+00 -1.58308950E-01  7.81238021E+00
  3    3    3      F    9   --   1.30704183E+02  9.52882760E+00 -3.41507790E-01  7.64144179E+00
  4    4    4      F    9   --   1.17370169E+02  9.55715036E+00 -1.61951267E-01  7.65692110E+00
  5    5    5      F    9   --   9.90553892E+01  9.62638359E+00  1.38669783E+00  7.73989763E+00
  6    6    6      F    9   --   9.81730386E+01  9.77660974E+00 -4.57757884E-01  7.75788154E+00
  7    7    7      F    9   --   1.03385604E+02  9.65270371E+00  4.92101507E-01  7.76076613E+00
  8    8    8      F    9   --   9.62003048E+01  9.68475357E+00  1.04075693E-01  7.73641635E+00
  9    9    9      F    9   --   9.29771778E+01  9.68539601E+00  3.68068425E-01  7.71396744E+00
  10   10   10     F    9   --   1.30644276E+02  9.71491452E+00 -4.97784613E-01  7.81628252E+00
  11   11   11     F    9   --   9.10164679E+01  9.62497422E+00 -7.31857248E-01  7.72069806E+00
  12   12   12     F    9   --   7.86394893E+01  9.73085183E+00  6.25808674E-01  7.71981269E+00
  13   13   13     F    9   --   8.88056517E+01  9.75401138E+00 -5.49684334E-03  7.75263119E+00
  14   14   14     F    9   --   1.42031792E+02  9.75787948E+00 -1.94132109E+00  7.81219127E+00
  15   15   15     F    9   --   1.11578670E+02  9.73199463E+00 -2.87656521E-01  7.81425619E+00
  16   16   16     F    9   --   9.89615465E+01  9.76103117E+00 -6.40883025E-01  7.83337145E+00
  17   17   17     F    9   --   1.24715008E+02  9.93246097E+00  7.61312822E-01  7.81997213E+00
  18   18   18     F    9   --   1.27368871E+02  1.00073778E+01 -1.35944411E-01  7.82053753E+00
  19   19   19     F    9   --   8.54681360E+01  1.02231591E+01  1.72250361E-01  7.71032226E+00
  20   20   20     F    9   --   1.04034803E+02  9.63874984E+00  1.04459790E-02  7.75304378E+00
  21   21   21     F    9   --   9.62584950E+01  9.90817862E+00  1.24008832E+00  7.75326445E+00
  22   22   22     F    9   --   1.01410171E+02  9.84039480E+00  8.42913400E-01  7.75525737E+00
  23   23   23     F    9   --   9.45385891E+01  9.70473821E+00  5.16520319E-03  7.73267821E+00
  24   24   24     F    9   --   1.11746759E+02  9.56524393E+00  3.90900355E+00  7.65788048E+00
  25   25   25     F    9   --   1.05647885E+02  9.55430038E+00  2.94816998E-01  7.66798758E+00
  26   26   26     F    9   --   1.33589032E+02  9.64242165E+00 -5.09304001E-01  7.65993223E+00
  27   27   27     F    9   --   1.06046140E+02  9.68964384E+00 -5.01399447E-01  7.65949830E+00
  28   28   28     F    9   --   1.37030474E+02  9.84030364E+00  8.12001084E-01  7.81987153E+00
  29   29   29     F    9   --   1.14605772E+02  9.72918100E+00  7.64974100E-01  7.67901576E+00
  30   30   30     F    9   --   8.71988228E+01  9.91737559E+00  4.07997386E-01  7.72813163E+00
  31   31   31     F    9   --   1.16088147E+02  9.62584860E+00 -3.88450939E-01  7.66050737E+00
  32   32   32     F    9   --   1.13873931E+02  9.66261259E+00  8.76973864E-01  7.65372797E+00
  33   33   33     Si   14  --   1.90420387E+01  1.08537634E+01  2.21490644E+00  7.19240394E-01
  34   34   34     Si   14  --   1.93535720E+01  1.06507038E+01 -3.16370109E-01  7.20846032E-01
  35   35   35     Sc   21  --   5.46938119E+01  2.11480500E+01 -9.94281831E-01  8.66150668E+00
  36   36   36     Sc   21  --   5.65702638E+01  2.00640851E+01 -1.77714444E-01  8.66381842E+00
  37   37   37     Sc   21  --   5.56324499E+01  1.81445406E+01  6.89352308E-01  8.66683857E+00
  38   38   38     As   33  --   3.37626331E+01  2.81011392E+01 -2.28253558E+00  1.16899381E+01
  39   39   39     As   33  --   3.45577490E+01  2.86918912E+01 -1.90169810E+00  1.17045150E+01
  40   40   40     As   33  --   3.47711208E+01  3.29058584E+01 -3.00005997E+00  1.17050433E+01
  41    --   --    ??   --  --   3.29283390E-01  2.33049112E-04 -1.29104818E-01  2.33323186E-04
  42    --   --    ??   --  --   1.59015198E+00  4.16118615E-04  1.06758088E-01  4.14846304E-04
  43    --   --    ??   --  --   3.14322469E+00  6.69075618E-04 -3.82740248E-02  6.58876603E-04
  44    --   --    ??   --  --   1.88546605E+00  5.42541908E-04 -1.42712149E-01  5.37617380E-04
  45    --   --    ??   --  --   1.03034060E+00  3.64705422E-04 -1.51742162E-02  3.66586861E-04
  46    --   --    ??   --  --   9.14168289E-01  1.17188472E-04 -6.43211994E-02  1.14177445E-04
  47    --   --    ??   --  --   3.52196604E+00  3.65554558E-04 -2.27193981E-01  3.51490714E-04
  48    --   --    ??   --  --   1.72605884E+00  2.22476760E-04 -2.46565571E-02  2.15684140E-04
  49    --   --    ??   --  --   2.73893201E+00  3.17949373E-04 -1.82693677E-01  3.13539278E-04
------------------------------------------------------------------------------------------------
  Sum                            3.77982312E+03  4.82019768E+02 -1.69941838E-12  3.09999992E+02
```

The error bar is the root of the sum of the squares of the two changes in each element's mean. It covers the settings and the choice between these two functionals, and not the choice of how to divide space.

| Element | First run (e) | Lighter settings (e) | HSE06 (e) | ± |
| --- | --- | --- | --- | --- |
| Sc | +2.282 | +2.285 | +2.336 | 0.051 |
| Si | +3.295 | +3.290 | +3.280 | 0.011 |
| As | +3.255 | +3.255 | +3.300 | 0.045 |
| F | -0.725 | -0.725 | -0.733 | 0.008 |

Hirshfeld's rule divides space otherwise. It shares the density at each point among the atoms in proportion to their free, neutral densities, and usually gives smaller charges. Here it was applied to the smooth valence density of the first run.

```
* Integrated atomic properties
# Integrable properties 1 to 4
# Id   cp   ncp   Name  Z   mult     Volume            Pop             Lap          electrons
  1    1    1      F    9   --   7.85809426E+01  9.20312726E+00 -1.67698992E+00  7.16885641E+00
  2    2    2      F    9   --   8.24401422E+01  9.23874176E+00 -2.17235408E+00  7.12864734E+00
  3    3    3      F    9   --   9.94758083E+01  9.28652772E+00 -1.68828276E+00  7.15795259E+00
  4    4    4      F    9   --   8.77963793E+01  9.11997198E+00 -1.77543395E+00  7.15640915E+00
  5    5    5      F    9   --   6.50595433E+01  9.13897194E+00 -2.26756544E+00  7.16589103E+00
  6    6    6      F    9   --   6.32627969E+01  9.21735040E+00 -2.09679717E+00  7.24188253E+00
  7    7    7      F    9   --   6.57046607E+01  9.24714500E+00 -2.15954446E+00  7.22983121E+00
  8    8    8      F    9   --   6.37327477E+01  9.21946439E+00 -2.28878120E+00  7.16903245E+00
  9    9    9      F    9   --   6.55877996E+01  9.16292854E+00 -2.21986132E+00  7.14673382E+00
  10   10   10     F    9   --   9.05236824E+01  9.14388214E+00 -2.08295994E+00  7.14560751E+00
  11   11   11     F    9   --   6.26209470E+01  9.12305224E+00 -2.27790586E+00  7.14310759E+00
  12   12   12     F    9   --   5.73442629E+01  9.06247018E+00 -2.27584781E+00  7.14249094E+00
  13   13   13     F    9   --   6.21174346E+01  9.54751055E+00 -2.17492789E+00  7.22928594E+00
  14   14   14     F    9   --   9.67657803E+01  9.15301648E+00 -2.14228773E+00  7.12604883E+00
  15   15   15     F    9   --   7.74085375E+01  9.08123946E+00 -2.21851222E+00  7.12363434E+00
  16   16   16     F    9   --   6.63624418E+01  9.07572942E+00 -2.50649553E+00  7.10540581E+00
  17   17   17     F    9   --   8.73003510E+01  9.17519557E+00 -2.11351490E+00  7.14735895E+00
  18   18   18     F    9   --   8.72005799E+01  9.13971736E+00 -2.15484335E+00  7.14406579E+00
  19   19   19     F    9   --   6.15454160E+01  9.09791226E+00 -2.19465495E+00  7.14708087E+00
  20   20   20     F    9   --   6.65165564E+01  9.25880161E+00 -2.10826254E+00  7.23095408E+00
  21   21   21     F    9   --   6.40141373E+01  9.31287100E+00 -2.11846931E+00  7.23319440E+00
  22   22   22     F    9   --   6.47012278E+01  9.31218226E+00 -2.16433707E+00  7.22661006E+00
  23   23   23     F    9   --   6.47202001E+01  9.13505251E+00 -2.26884907E+00  7.16337410E+00
  24   24   24     F    9   --   8.33656084E+01  9.14265544E+00 -1.73564036E+00  7.17138951E+00
  25   25   25     F    9   --   7.77023402E+01  9.17760284E+00 -1.83470382E+00  7.16872892E+00
  26   26   26     F    9   --   9.89490960E+01  9.29027712E+00 -1.69955791E+00  7.17245782E+00
  27   27   27     F    9   --   8.10228247E+01  9.07027578E+00 -1.73489532E+00  7.16851763E+00
  28   28   28     F    9   --   9.57894471E+01  9.19412327E+00 -2.10923485E+00  7.14780105E+00
  29   29   29     F    9   --   8.22843611E+01  9.08342742E+00 -1.84196288E+00  7.16952726E+00
  30   30   30     F    9   --   6.17608009E+01  9.11026876E+00 -2.24805549E+00  7.16639354E+00
  31   31   31     F    9   --   9.00491554E+01  9.16472357E+00 -1.67288248E+00  7.17115482E+00
  32   32   32     F    9   --   8.52980893E+01  9.18341184E+00 -1.73002514E+00  7.17093139E+00
  33   33   33     Si   14  --   1.68993271E+02  1.32490440E+01  8.82588212E+00  3.46498600E+00
  34   34   34     Si   14  --   1.86383911E+02  1.32648896E+01  8.84796602E+00  3.48323514E+00
  35   35   35     Sc   21  --   1.68543313E+02  1.97600470E+01  7.51467372E+00  1.04056745E+01
  36   36   36     Sc   21  --   1.92698078E+02  2.01284132E+01  7.29160185E+00  1.03753696E+01
  37   37   37     Sc   21  --   2.02182253E+02  2.66233529E+01  7.12876067E+00  1.03699912E+01
  38   38   38     As   33  --   1.30393944E+02  3.76185222E+01  8.69731454E+00  1.41613802E+01
  39   39   39     As   33  --   1.43434021E+02  3.93677218E+01  8.70318076E+00  1.41815078E+01
  40   40   40     As   33  --   1.50190228E+02  3.16665136E+01  8.74505701E+00  1.41775008E+01
------------------------------------------------------------------------------------------------
  Sum                            3.77982312E+03  4.95548132E+02 -5.33011857E-10  3.10000003E+02
```

critic2 took 11.1 s, reading the grids included, with 16 threads (AMD EPYC).

| Element | Valence | Mean N | Hirshfeld charge (e) | Bader charge (e) |
| --- | --- | --- | --- | --- |
| Sc | 11 | 10.384 | +0.616 | +2.282 |
| Si | 4 | 3.474 | +0.526 | +3.295 |
| As | 15 | 14.173 | +0.827 | +3.255 |
| F | 7 | 7.168 | -0.168 | -0.725 |

The nominal charges are oxidation states that were assumed with the composition, and not calculated, so they need not be this structure's. Against them the mean Bader charges are Sc +2.28 for +3 (76%), Si +3.30 for +4 (82%), As +3.26 for +5 (65%) and F -0.73 for -1 (73%).

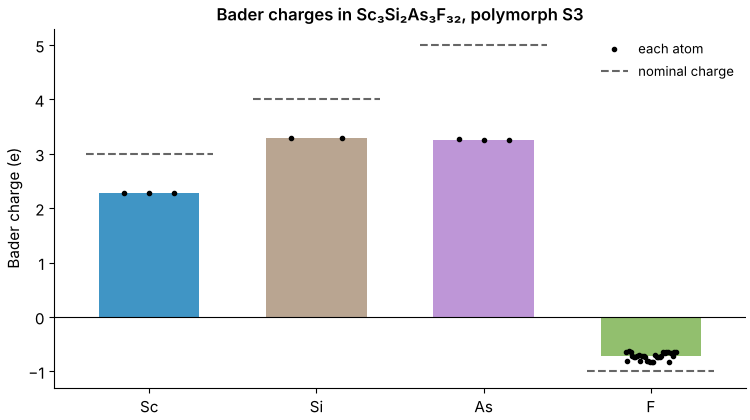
The Bader charge of each atom (dots) and each element's mean (bars), with the assumed nominal charges (dashed).

Neighbours are pairs with no third atom in the sphere that they span, and within 1.2 times either atom's nearest distance, with each distance scaled by the two covalent radii. A contact with under a fifth of the density of the densest one between the same elements is left out, as is one whose line dips twice. Along each pair's straight line the density of all electrons was interpolated, and its least value found. That lies close to the bond critical point of an unbent bond. It is low where closed shells touch, and higher where electrons are shared. Its place divides the distance into two radii.

| Pair | Distance (Å) | In the cell | Least density (e/Å³) | First radius (Å) | Second radius (Å) |
| --- | --- | --- | --- | --- | --- |
| Si1–F14 | 1.554 | 1 | 1.178 | 0.65 | 0.90 |
| Si1–F2 | 1.556 | 1 | 1.170 | 0.65 | 0.90 |
| Si1–F15 | 1.557 | 1 | 1.165 | 0.65 | 0.90 |
| Si2–F10 | 1.560 | 1 | 1.156 | 0.66 | 0.90 |
| Si2–F28 | 1.563 | 1 | 1.144 | 0.66 | 0.91 |
| Si2–F18 | 1.564 | 1 | 1.139 | 0.66 | 0.91 |
| Si2–F17 | 1.564 | 1 | 1.143 | 0.66 | 0.91 |
| Si1–F16 | 1.595 | 1 | 1.034 | 0.67 | 0.93 |
| As2–F31 | 1.686 | 1 | 1.281 | 0.81 | 0.88 |
| As3–F27 | 1.688 | 1 | 1.274 | 0.81 | 0.88 |
| As1–F3 | 1.690 | 1 | 1.281 | 0.81 | 0.88 |
| As3–F26 | 1.691 | 1 | 1.269 | 0.81 | 0.88 |
| As2–F1 | 1.695 | 1 | 1.260 | 0.81 | 0.88 |
| As1–F4 | 1.703 | 1 | 1.239 | 0.82 | 0.89 |
| As2–F32 | 1.704 | 1 | 1.232 | 0.82 | 0.89 |
| As3–F24 | 1.706 | 1 | 1.229 | 0.82 | 0.89 |
| As2–F29 | 1.707 | 1 | 1.212 | 0.80 | 0.90 |
| As3–F25 | 1.712 | 1 | 1.204 | 0.82 | 0.89 |
| As1–F19 | 1.750 | 1 | 1.073 | 0.82 | 0.93 |
| As1–F12 | 1.767 | 1 | 1.024 | 0.83 | 0.94 |
| As1–F11 | 1.774 | 1 | 1.011 | 0.83 | 0.94 |
| As1–F9 | 1.785 | 1 | 0.985 | 0.84 | 0.95 |
| As3–F23 | 1.852 | 1 | 0.820 | 0.87 | 0.98 |
| As2–F30 | 1.863 | 1 | 0.798 | 0.88 | 0.99 |
| As2–F5 | 1.882 | 1 | 0.766 | 0.88 | 1.00 |
| As3–F8 | 1.887 | 1 | 0.755 | 0.89 | 1.00 |
| Sc2–F20 | 1.971 | 1 | 0.619 | 1.01 | 0.97 |
| Sc1–F22 | 1.985 | 1 | 0.576 | 1.01 | 0.97 |
| Sc3–F21 | 1.987 | 1 | 0.568 | 1.01 | 0.97 |
| Sc3–F6 | 1.994 | 1 | 0.558 | 1.02 | 0.98 |
| Sc1–F13 | 1.998 | 1 | 0.574 | 1.02 | 0.98 |
| Sc3–F7 | 2.003 | 1 | 0.545 | 1.02 | 0.98 |
| Sc3–F22 | 2.010 | 1 | 0.533 | 1.03 | 0.98 |
| Sc1–F21 | 2.018 | 1 | 0.527 | 1.03 | 0.99 |
| Sc2–F6 | 2.025 | 1 | 0.515 | 1.03 | 0.99 |
| Sc2–F7 | 2.027 | 1 | 0.514 | 1.03 | 0.99 |
| Sc1–F30 | 2.053 | 1 | 0.457 | 1.05 | 1.01 |
| Sc3–F8 | 2.053 | 1 | 0.457 | 1.05 | 1.01 |
| Sc2–F23 | 2.061 | 1 | 0.445 | 1.05 | 1.01 |
| Sc2–F13 | 2.067 | 1 | 0.471 | 1.03 | 1.03 |
| Sc3–F5 | 2.067 | 1 | 0.441 | 1.05 | 1.01 |
| Sc1–F20 | 2.135 | 1 | 0.393 | 1.07 | 1.07 |
| Sc1–F12 | 2.241 | 1 | 0.265 | 1.12 | 1.12 |
| Sc2–F9 | 2.244 | 1 | 0.269 | 1.12 | 1.12 |
| Sc2–F11 | 2.305 | 1 | 0.221 | 1.15 | 1.15 |
| Sc1–F19 | 2.383 | 1 | 0.173 | 1.19 | 1.19 |

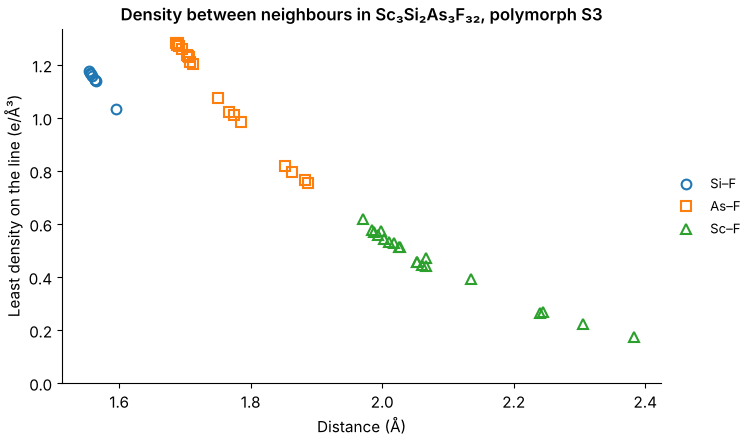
The least electron density on the straight line between each pair of neighbours, against their distance.

This is the density in e/Å³ along the densest contact of each pair of elements, against the share of the way from the first atom to the second.

| Share | Si–F, 1.55 Å | As–F, 1.69 Å | Sc–F, 1.97 Å |
| --- | --- | --- | --- |
| 0.15 | 39.1 | 72 | 12.4 |
| 0.20 | 17.1 | 34.4 | 7.55 |
| 0.25 | 7.02 | 14.1 | 5.5 |
| 0.30 | 3.04 | 5.79 | 3.46 |
| 0.35 | 1.61 | 2.72 | 2.01 |
| 0.40 | 1.21 | 1.64 | 1.16 |
| 0.45 | 1.21 | 1.31 | 0.751 |
| 0.50 | 1.43 | 1.31 | 0.621 |
| 0.55 | 1.81 | 1.5 | 0.684 |
| 0.60 | 2.39 | 1.91 | 0.933 |
| 0.65 | 3.25 | 2.54 | 1.43 |
| 0.70 | 4.52 | 3.57 | 2.3 |
| 0.75 | 6.32 | 5.14 | 3.79 |
| 0.80 | 8.65 | 7.33 | 6.21 |
| 0.85 | 11.9 | 10.1 | 9.64 |

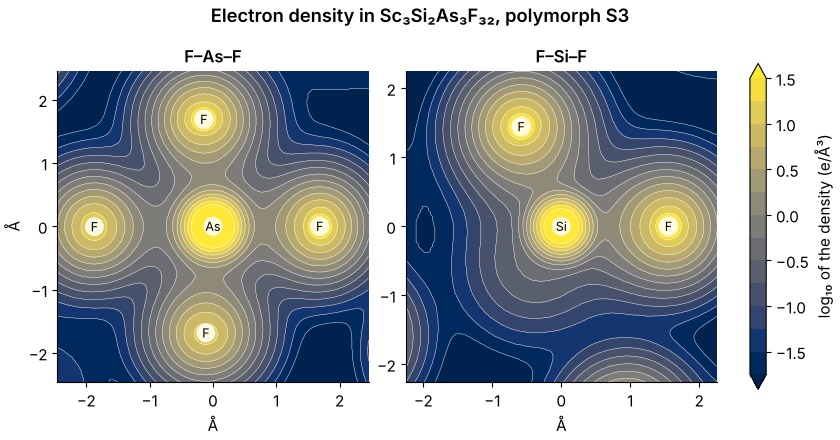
The density of all electrons in planes through F–As–F and F–Si–F, with contours a quarter of a decade apart. Atoms within 0.35 Å of a plane are labelled.

The electron localisation function, ELF, is near 1 where electrons pair, 0.5 in a uniform gas, and near 0 between closed shells. It was found from the smooth valence orbitals on a grid of 48×48×70 points, so it is only qualitative near a nucleus, and means nothing inside the cores. These are its values along the same lines.

| Share | Si–F | As–F | Sc–F |
| --- | --- | --- | --- |
| 0.25 | 0.29 | 0.37 | 0.86 |
| 0.30 | 0.47 | 0.47 | 0.84 |
| 0.35 | 0.63 | 0.57 | 0.72 |
| 0.40 | 0.72 | 0.64 | 0.44 |
| 0.45 | 0.78 | 0.68 | 0.20 |
| 0.50 | 0.81 | 0.70 | 0.14 |
| 0.55 | 0.82 | 0.73 | 0.27 |
| 0.60 | 0.83 | 0.76 | 0.54 |
| 0.65 | 0.81 | 0.78 | 0.75 |
| 0.70 | 0.78 | 0.76 | 0.82 |
| 0.75 | 0.72 | 0.71 | 0.82 |

| Pair | Mean ELF where the density is least |
| --- | --- |
| Si–F | 0.75 |
| As–F | 0.63 |
| Sc–F | 0.10 |

Only the outer shell of Si counts in this ELF, which raises it beside that element even where a bond is ionic. A high value there doesn't show covalent bonding.

Its maxima above 0.6 that lie over 0.45 Å from every nucleus mark bonding pairs, lone pairs, or the closed outer shell of an anion or a cation. One this close to a heavy atom can lie inside its core. In a void with almost no density the function is unreliable. Those over 0.5 Å beyond the nearest atom's covalent radius aren't listed. This is the highest beside each site.

| Nearest site | ELF | Fractional position | Distance (Å) | Next nearest | Its distance (Å) |
| --- | --- | --- | --- | --- | --- |
| Sc1 | 0.89 | 0.812 0.875 0.514 | 0.51 | F12 | 1.73 |
| Sc2 | 0.88 | 0.146 0.562 0.471 | 0.54 | F11 | 1.79 |
| Sc3 | 0.88 | 0.333 0.000 0.514 | 0.55 | F5 | 1.55 |
| F3 | 0.87 | 0.646 0.417 0.714 | 0.56 | As1 | 1.93 |
| F9 | 0.87 | 0.417 0.458 0.614 | 0.56 | As1 | 2.04 |
| F25 | 0.87 | 0.646 0.354 0.214 | 0.56 | As3 | 1.94 |
| F4 | 0.87 | 0.771 0.542 0.343 | 0.56 | As1 | 1.97 |
| F1 | 0.87 | 0.458 0.688 0.857 | 0.55 | As2 | 1.93 |
| F19 | 0.87 | 0.708 0.271 0.443 | 0.54 | As1 | 1.97 |
| F24 | 0.87 | 0.146 0.396 0.171 | 0.54 | As3 | 1.91 |
| F29 | 0.87 | 0.125 0.979 0.871 | 0.57 | As2 | 1.96 |
| F31 | 0.87 | 0.521 0.042 0.900 | 0.56 | As2 | 1.91 |
| F32 | 0.87 | 0.396 0.208 0.714 | 0.55 | As2 | 1.93 |
| F27 | 0.86 | 0.417 0.604 0.029 | 0.56 | As3 | 1.90 |
| F26 | 0.86 | 0.396 0.271 0.029 | 0.53 | As3 | 1.91 |
| F12 | 0.86 | 0.646 0.688 0.614 | 0.53 | As1 | 1.95 |
| F11 | 0.86 | 0.979 0.375 0.514 | 0.52 | As1 | 1.94 |
| F16 | 0.86 | 0.917 0.188 0.286 | 0.54 | Si1 | 1.87 |
| F30 | 0.86 | 0.667 0.042 0.686 | 0.58 | As2 | 2.10 |
| F5 | 0.86 | 0.292 0.875 0.671 | 0.57 | As2 | 2.12 |
| F23 | 0.86 | 0.417 0.562 0.271 | 0.54 | As3 | 2.03 |
| F8 | 0.86 | 0.333 0.146 0.257 | 0.55 | As3 | 2.03 |
| F2 | 0.86 | 0.271 0.875 0.114 | 0.54 | Si1 | 1.88 |
| F14 | 0.86 | 0.812 0.958 0.143 | 0.54 | Si1 | 1.95 |
| F17 | 0.86 | 0.208 0.479 0.857 | 0.54 | Si2 | 1.92 |
| F28 | 0.86 | 0.771 0.479 0.886 | 0.57 | Si2 | 1.90 |
| F18 | 0.86 | 0.896 0.875 0.857 | 0.56 | Si2 | 1.94 |
| F10 | 0.86 | 0.875 0.646 0.086 | 0.52 | Si2 | 1.92 |
| F15 | 0.86 | 0.083 0.208 0.000 | 0.53 | Si1 | 1.87 |
| F13 | 0.85 | 0.042 0.792 0.329 | 0.55 | F2 | 2.23 |
| F20 | 0.85 | 0.000 0.688 0.657 | 0.54 | F18 | 2.29 |
| F22 | 0.85 | 0.000 0.125 0.529 | 0.55 | Sc1 | 2.16 |
| F7 | 0.85 | 0.417 0.771 0.400 | 0.55 | Sc2 | 2.19 |
| F6 | 0.85 | 0.312 0.292 0.557 | 0.56 | Sc2 | 2.20 |
| F21 | 0.85 | 0.625 0.062 0.386 | 0.57 | Sc3 | 2.08 |

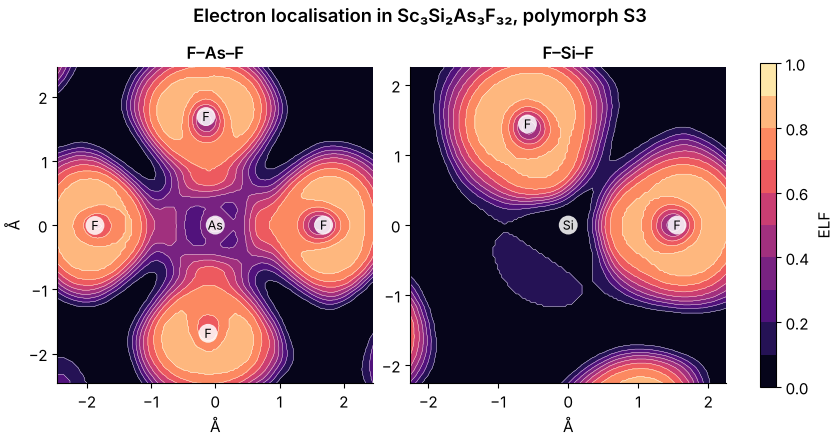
The electron localisation function of the valence electrons in planes through F–As–F and F–Si–F. Atoms within 0.35 Å of a plane are labelled, and values inside their cores mean nothing. Any specks or ragged edges where the density is low are numerical noise.

VASP averages an electron's electrostatic energy in the smooth density over a small sphere round each nucleus. Between atoms of one element, a lower energy tends to bind the core electrons more tightly. It isn't a core level, which also feels exchange and correlation, and the true shape of the atom's own shells inside its sphere. So calculated core levels can split by more or less. These are VASP's values in eV, with the atoms in order of atomic number.

```
 average (electrostatic) potential at core
       1-121.9566       2-122.2607       3-122.3641       4-122.4107       5-122.7752
       6-122.0628       7-122.0150       8-122.8271       9-123.0227      10-121.7222
      11-123.0139      12-123.0797      13-121.9653      14-122.2807      15-122.3657
      16-123.0284      17-121.7641      18-121.7691      19-122.9333      20-121.8415
      21-122.1545      22-122.2154      23-122.8431      24-122.0648      25-122.1580
      26-121.9534      27-121.9844      28-121.7553      29-122.0895      30-122.8059
      31-121.8564      32-122.0323      33 -92.5147      34 -91.7667      35-108.2548
      36-108.1734      37-107.9160      38 -44.4034      39 -43.8103      40 -43.8577
```

| Site | Energy at the core (eV) | Below the element's mean (eV) | Madelung potential of the Bader charges (V) | Of the nominal charges (V) |
| --- | --- | --- | --- | --- |
| Sc1 | -108.255 | +0.14 | -20.36 | -27.15 |
| Sc2 | -108.173 | +0.06 | -20.25 | -27.02 |
| Sc3 | -107.916 | -0.20 | -20.60 | -27.40 |
| Si1 | -92.515 | +0.37 | -33.43 | -41.27 |
| Si2 | -91.767 | -0.37 | -34.61 | -42.74 |
| As1 | -44.403 | +0.38 | -31.16 | -46.68 |
| As2 | -43.810 | -0.21 | -31.61 | -47.80 |
| As3 | -43.858 | -0.17 | -31.49 | -47.62 |
| F1 | -121.957 | -0.34 | +9.20 | +15.05 |
| F2 | -122.261 | -0.03 | +13.28 | +15.54 |
| F3 | -122.364 | +0.07 | +9.23 | +15.21 |
| F4 | -122.411 | +0.12 | +9.98 | +16.00 |
| F5 | -122.775 | +0.48 | +12.31 | +17.80 |
| F6 | -122.063 | -0.23 | +11.09 | +14.75 |
| F7 | -122.015 | -0.28 | +10.96 | +14.30 |
| F8 | -122.827 | +0.53 | +12.52 | +18.00 |
| F9 | -123.023 | +0.73 | +11.93 | +17.66 |
| F10 | -121.722 | -0.57 | +11.94 | +13.74 |
| F11 | -123.014 | +0.72 | +12.51 | +18.40 |
| F12 | -123.080 | +0.79 | +12.84 | +18.86 |
| F13 | -121.965 | -0.33 | +11.44 | +14.94 |
| F14 | -122.281 | -0.01 | +12.88 | +14.90 |
| F15 | -122.366 | +0.07 | +13.64 | +15.93 |
| F16 | -123.028 | +0.74 | +14.59 | +17.17 |
| F17 | -121.764 | -0.53 | +12.41 | +14.43 |
| F18 | -121.769 | -0.52 | +12.51 | +14.52 |
| F19 | -122.933 | +0.64 | +11.91 | +17.84 |
| F20 | -121.841 | -0.45 | +10.72 | +14.04 |
| F21 | -122.154 | -0.14 | +10.99 | +14.53 |
| F22 | -122.215 | -0.08 | +11.05 | +14.59 |
| F23 | -122.843 | +0.55 | +12.20 | +17.75 |
| F24 | -122.065 | -0.23 | +9.86 | +15.68 |
| F25 | -122.158 | -0.13 | +10.27 | +16.05 |
| F26 | -121.953 | -0.34 | +9.24 | +14.80 |
| F27 | -121.984 | -0.31 | +9.54 | +15.24 |
| F28 | -121.755 | -0.54 | +12.28 | +14.19 |
| F29 | -122.090 | -0.20 | +10.56 | +16.21 |
| F30 | -122.806 | +0.51 | +11.96 | +17.48 |
| F31 | -121.856 | -0.44 | +8.89 | +14.30 |
| F32 | -122.032 | -0.26 | +9.54 | +15.40 |

The Madelung potentials are Ewald sums over point charges at the other nuclei. A higher one binds electrons more tightly, but it leaves out the atom's own charge and the shapes of its neighbours, so it need not follow small shifts. Their energy, E = ½ Σ qV, is -11.72 eV per atom with the Bader charges and -22.46 with the nominal ones.

## Powder patterns and thermal motion of polymorph S3

DFT here is VASP in r²SCAN+rVV10.

The phonons here are calculated in the learned interatomic potential that was used for the structure search.

A powder pattern is how a laboratory would recognise the phase. The lines' places follow from the cell by Bragg's law, λ = 2d sin θ, and their strengths from the structure factor F = Σ f·exp(−2π² g·U·g)·exp(2πi g·r), summed over the atoms. Here g is the reciprocal vector of length 1/d, r an atom's place, U its tensor of mean square displacements, and f its scattering strength. For X-rays f starts at the atomic number and falls with sin θ/λ, and for neutrons it's a fixed length, which doesn't grow with the atomic number. Both come from standard tables for neutral, natural atoms. The wavelength is set to λ = 1.5406 Å (copper Kα₁) throughout.

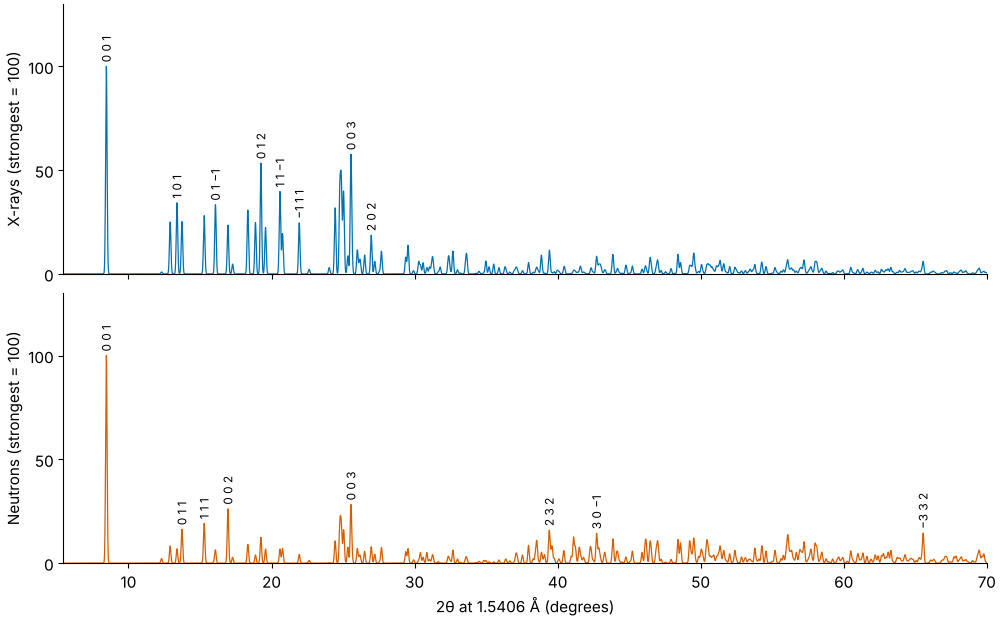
The calculated powder pattern of S3, for X-rays (top) and neutrons (bottom). Lines are given a full width of 0.12°, and some strong peaks are labelled, in the conventional cell of S3, by the reflection that adds the most at their top.

### Polymorph S3

DFT's static cell, in P1, has a = 7.359, b = 7.533 and c = 11.162 Å, with α = 76.5°, β = 71.7° and γ = 75.2°. No thermal expansion could be calculated for it, so that cell is used, and a warm sample's lines would shift.

#### Thermal motion

An atom of mass m has U = Σ E·e·e*/(m·ω²), averaged over the mesh's wave vectors and summed over the branches, where E is a mode's energy with its zero-point part and e the atom's part of its eigenvector. These come from the learned potential's harmonic phonons, on a mesh of 8×8×6. A finite mesh misses a little of the longest waves' motion. At 300 K the distinct sites have the following, in Å², with B = 8π²U for the mean.

| Element and Wyckoff letter | x | y | z | Least U | Middle | Greatest | Mean U | B |
| --- | --- | --- | --- | --- | --- | --- | --- | --- |
| F a | 0.4906 | 0.7197 | 0.8077 | 0.0266 | 0.0504 | 0.0570 | 0.0447 | 3.53 |
| F a | 0.2382 | 0.9179 | 0.1508 | 0.0295 | 0.0492 | 0.1492 | 0.0759 | 6.00 |
| F a | 0.7034 | 0.3709 | 0.6825 | 0.0243 | 0.0360 | 0.0586 | 0.0396 | 3.13 |
| F a | 0.7020 | 0.5714 | 0.3772 | 0.0305 | 0.0343 | 0.0518 | 0.0389 | 3.07 |
| F a | 0.3294 | 0.9377 | 0.6572 | 0.0265 | 0.0304 | 0.0341 | 0.0303 | 2.39 |
| F a | 0.2928 | 0.2993 | 0.5117 | 0.0108 | 0.0199 | 0.0425 | 0.0244 | 1.92 |
| F a | 0.3408 | 0.8044 | 0.4211 | 0.0103 | 0.0200 | 0.0399 | 0.0234 | 1.85 |
| F a | 0.3350 | 0.1920 | 0.2883 | 0.0217 | 0.0324 | 0.0525 | 0.0355 | 2.80 |
| F a | 0.4427 | 0.5159 | 0.5755 | 0.0133 | 0.0217 | 0.0398 | 0.0250 | 1.97 |
| F a | 0.8621 | 0.6037 | 0.0591 | 0.0452 | 0.0845 | 0.1670 | 0.0989 | 7.81 |
| F a | 0.9616 | 0.4380 | 0.4856 | 0.0150 | 0.0172 | 0.0725 | 0.0349 | 2.76 |
| F a | 0.6898 | 0.6913 | 0.5666 | 0.0116 | 0.0204 | 0.0571 | 0.0297 | 2.35 |
| F a | 0.0186 | 0.7693 | 0.3809 | 0.0181 | 0.0225 | 0.0297 | 0.0235 | 1.85 |
| F a | 0.8845 | 0.9351 | 0.1493 | 0.0318 | 0.0838 | 0.1272 | 0.0809 | 6.39 |
| F a | 0.0494 | 0.2174 | 0.0478 | 0.0370 | 0.0555 | 0.0854 | 0.0593 | 4.68 |
| F a | 0.9574 | 0.1175 | 0.2892 | 0.0291 | 0.0396 | 0.0438 | 0.0375 | 2.96 |
| F a | 0.1697 | 0.5448 | 0.8732 | 0.0451 | 0.0719 | 0.3318 | 0.1496 | 11.81 |
| F a | 0.8879 | 0.8117 | 0.8422 | 0.0628 | 0.0734 | 0.1103 | 0.0822 | 6.49 |
| F a | 0.7116 | 0.2561 | 0.4923 | 0.0137 | 0.0216 | 0.0697 | 0.0350 | 2.76 |
| F a | 0.0161 | 0.7065 | 0.6059 | 0.0192 | 0.0215 | 0.0279 | 0.0228 | 1.80 |
| F a | 0.6228 | 0.0001 | 0.4255 | 0.0138 | 0.0202 | 0.0350 | 0.0230 | 1.82 |
| F a | 0.0439 | 0.0571 | 0.5185 | 0.0121 | 0.0163 | 0.0423 | 0.0236 | 1.86 |
| F a | 0.3604 | 0.5211 | 0.2895 | 0.0211 | 0.0282 | 0.0780 | 0.0424 | 3.35 |
| F a | 0.1697 | 0.4600 | 0.1678 | 0.0296 | 0.0647 | 0.1806 | 0.0916 | 7.23 |
| F a | 0.6377 | 0.3064 | 0.1855 | 0.0280 | 0.0550 | 0.1472 | 0.0767 | 6.06 |
| F a | 0.4540 | 0.2479 | 0.0505 | 0.0257 | 0.0635 | 0.2715 | 0.1202 | 9.49 |
| F a | 0.4772 | 0.5782 | 0.0525 | 0.0255 | 0.0550 | 0.1301 | 0.0702 | 5.54 |
| F a | 0.8524 | 0.4755 | 0.8678 | 0.0433 | 0.1089 | 0.1264 | 0.0928 | 7.33 |
| F a | 0.1805 | 0.9301 | 0.8954 | 0.0275 | 0.0604 | 0.0836 | 0.0572 | 4.51 |
| F a | 0.6461 | 0.9761 | 0.6793 | 0.0250 | 0.0301 | 0.0427 | 0.0326 | 2.58 |
| F a | 0.5008 | 0.9711 | 0.9148 | 0.0255 | 0.0624 | 0.0997 | 0.0625 | 4.94 |
| F a | 0.3403 | 0.1875 | 0.7574 | 0.0261 | 0.0578 | 0.0705 | 0.0515 | 4.06 |
| Si a | 0.0333 | 0.0443 | 0.1556 | 0.0276 | 0.0376 | 0.0535 | 0.0396 | 3.13 |
| Si a | 0.9424 | 0.6079 | 0.9118 | 0.0414 | 0.0515 | 0.0873 | 0.0600 | 4.74 |
| Sc a | 0.8449 | 0.9308 | 0.5078 | 0.0107 | 0.0152 | 0.0382 | 0.0213 | 1.69 |
| Sc a | 0.2128 | 0.5797 | 0.4705 | 0.0095 | 0.0149 | 0.0284 | 0.0176 | 1.39 |
| Sc a | 0.3331 | 0.0471 | 0.4688 | 0.0092 | 0.0131 | 0.0341 | 0.0188 | 1.48 |
| As a | 0.7032 | 0.4712 | 0.5305 | 0.0100 | 0.0140 | 0.0376 | 0.0205 | 1.62 |
| As a | 0.4078 | 0.9527 | 0.7991 | 0.0242 | 0.0343 | 0.0409 | 0.0331 | 2.62 |
| As a | 0.4127 | 0.3891 | 0.1578 | 0.0259 | 0.0277 | 0.0568 | 0.0368 | 2.91 |

| T (K) | Mean U of F | Mean U of Si | Mean U of Sc | Mean U of As |
| --- | --- | --- | --- | --- |
| 0 | 0.0060 | 0.0043 | 0.0022 | 0.0022 |
| 100 | 0.0195 | 0.0173 | 0.0070 | 0.0104 |
| 200 | 0.0367 | 0.0335 | 0.0131 | 0.0202 |
| 300 | 0.0543 | 0.0498 | 0.0192 | 0.0302 |
| 400 | 0.0720 | 0.0662 | 0.0255 | 0.0401 |
| 600 | 0.1075 | 0.0990 | 0.0381 | 0.0601 |
| 900 | 0.1610 | 0.1484 | 0.0570 | 0.0900 |

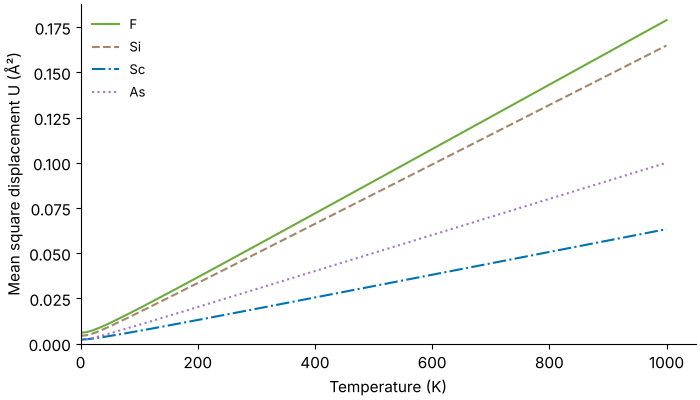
The harmonic mean square displacement along one direction in S3, averaged over directions and over each element's atoms. What remains at 0 K is zero-point motion.

#### The strongest X-ray line, worked through

For 0 0 1, d = 10.4508 Å, so 2θ = 8.45° and sin θ/λ = 0.0478 per Å. Each element's sum is over its atoms in the calculated cell of 40, and holds their phases and thermal factors.

| Element | f (electrons) | Sum, real part | Imaginary part |
| --- | --- | --- | --- |
| F | 8.83 | −2.144 | 0.402 |
| Si | 13.48 | 1.393 | 0.305 |
| Sc | 20.20 | −2.945 | 0.329 |
| As | 32.34 | −0.128 | −0.304 |

Adding f times each sum gives |F| = 63.9 electrons. The line's strength is |F|² times the number of equivalent reflections, 2, times the Lorentz and polarisation factor (1 + cos²2θ)/(sin²θ·cos θ) = 365.1. Neutrons have the same form without the factor 1 + cos²2θ.

#### Lines

From 2θ = 3.1° to 70°, 289 distinct reflections reach 1% of the strongest for X-rays or for neutrons. These are the 150 strongest. Reflections that overlap are listed apart.

| h k l | d (Å) | 2θ (°) | Equivalents | X-ray F (electrons) | X-ray strength (strongest = 100) | Neutron F (fm) | Neutron strength (strongest = 100) |
| --- | --- | --- | --- | --- | --- | --- | --- |
| 0 0 1 | 10.4508 | 8.45 | 2 | 63.9 | 100.0 | 43.7 | 100.0 |
| 1 0 0 | 6.8493 | 12.91 | 2 | 49.1 | 25.0 | 19.2 | 8.3 |
| 1 0 1 | 6.6068 | 13.39 | 2 | 59.6 | 34.3 | 18.2 | 6.9 |
| 0 1 1 | 6.4394 | 13.74 | 2 | 52.5 | 25.2 | 28.6 | 16.3 |
| 1 1 1 | 5.7887 | 15.29 | 2 | 61.7 | 28.1 | 34.5 | 19.2 |
| 0 1 −1 | 5.5073 | 16.08 | 2 | 70.7 | 33.3 | 20.2 | 6.0 |
| 0 0 2 | 5.2254 | 16.95 | 2 | 62.8 | 23.5 | 44.6 | 26.2 |
| 1 0 −1 | 5.1276 | 17.28 | 2 | 28.8 | 4.7 | 14.9 | 2.8 |
| 1 0 2 | 4.8328 | 18.34 | 2 | 77.9 | 30.8 | 28.3 | 9.0 |
| 1 1 2 | 4.6973 | 18.88 | 2 | 71.9 | 24.8 | 19.3 | 4.0 |
| 0 1 2 | 4.6050 | 19.26 | 2 | 107.8 | 53.3 | 34.8 | 12.4 |
| 1 −1 0 | 4.5300 | 19.58 | 2 | 70.9 | 22.3 | 26.1 | 6.8 |
| 1 1 −1 | 4.3104 | 20.59 | 2 | 99.6 | 39.7 | 27.5 | 6.8 |
| 1 −1 1 | 4.2737 | 20.77 | 2 | 70.2 | 19.4 | 28.3 | 7.1 |
| −1 1 1 | 4.0482 | 21.94 | 2 | 83.8 | 24.6 | 22.9 | 4.2 |
| 1 0 −2 | 3.6995 | 24.04 | 2 | 32.7 | 3.1 | 5.5 | 0.2 |
| 1 2 1 | 3.6382 | 24.45 | 2 | 106.7 | 31.9 | 40.7 | 10.7 |
| 0 2 0 | 3.5910 | 24.77 | 2 | 114.8 | 35.9 | 50.1 | 15.8 |
| 0 2 1 | 3.5840 | 24.82 | 2 | 46.3 | 5.8 | 27.6 | 4.8 |
| 2 1 1 | 3.5759 | 24.88 | 2 | 120.7 | 39.2 | 49.5 | 15.3 |
| 1 −1 2 | 3.5560 | 25.02 | 2 | 92.5 | 22.8 | 31.7 | 6.2 |
| 2 0 1 | 3.5512 | 25.06 | 2 | 82.4 | 18.0 | 40.7 | 10.2 |
| 1 0 3 | 3.5129 | 25.33 | 2 | 58.0 | 8.7 | 35.6 | 7.7 |
| 0 0 3 | 3.4836 | 25.55 | 2 | 145.3 | 53.8 | 67.0 | 26.7 |
| 1 2 0 | 3.4750 | 25.61 | 2 | 56.2 | 8.0 | 23.7 | 3.3 |
| 2 0 0 | 3.4246 | 26.00 | 2 | 68.2 | 11.4 | 35.1 | 7.1 |
| 2 1 2 | 3.4076 | 26.13 | 2 | 40.0 | 3.9 | 20.0 | 2.3 |
| 1 2 2 | 3.3981 | 26.20 | 2 | 46.8 | 5.3 | 22.3 | 2.8 |
| 2 1 0 | 3.3596 | 26.51 | 2 | 54.7 | 7.1 | 27.5 | 4.2 |
| −1 1 2 | 3.3037 | 26.97 | 2 | 62.0 | 8.7 | 30.4 | 5.0 |
| 2 0 2 | 3.3034 | 26.97 | 2 | 66.0 | 9.9 | 23.4 | 2.9 |
| 1 1 −2 | 3.2742 | 27.21 | 2 | 52.2 | 6.1 | 28.6 | 4.3 |
| 0 2 2 | 3.2197 | 27.68 | 2 | 71.2 | 10.9 | 38.3 | 7.5 |
| 1 2 −1 | 3.0375 | 29.38 | 2 | 65.0 | 8.0 | 34.8 | 5.5 |
| 2 0 −1 | 3.0214 | 29.54 | 2 | 85.8 | 13.8 | 39.3 | 7.0 |
| 1 −2 0 | 2.9499 | 30.27 | 2 | 38.3 | 2.6 | 13.5 | 0.8 |
| 0 1 −3 | 2.9479 | 30.29 | 2 | 43.5 | 3.4 | 10.7 | 0.5 |
| 2 2 1 | 2.9376 | 30.40 | 2 | 31.9 | 1.8 | 31.6 | 4.3 |
| 2 1 −1 | 2.9197 | 30.59 | 2 | 55.7 | 5.4 | 26.0 | 2.8 |
| 2 −1 1 | 2.8969 | 30.84 | 2 | 20.4 | 0.7 | 26.3 | 2.9 |
| 2 2 2 | 2.8943 | 30.87 | 2 | 38.0 | 2.5 | 24.3 | 2.5 |
| 2 −1 0 | 2.8783 | 31.05 | 2 | 44.3 | 3.3 | 20.4 | 1.7 |
| 1 −1 3 | 2.8662 | 31.18 | 2 | 41.7 | 2.9 | 12.5 | 0.6 |
| 2 0 3 | 2.8595 | 31.25 | 2 | 61.3 | 6.2 | 29.1 | 3.4 |
| 1 0 −3 | 2.8126 | 31.79 | 2 | 45.6 | 3.3 | 3.2 | 0.0 |
| 2 2 0 | 2.7660 | 32.34 | 2 | 53.8 | 4.5 | 26.0 | 2.6 |
| 1 1 4 | 2.7606 | 32.40 | 2 | 62.6 | 6.0 | 18.8 | 1.3 |
| 0 2 3 | 2.7380 | 32.68 | 2 | 85.4 | 11.0 | 41.2 | 6.3 |
| −2 1 1 | 2.6673 | 33.57 | 2 | 53.1 | 4.0 | 17.4 | 1.1 |
| 2 2 3 | 2.6615 | 33.65 | 2 | 74.5 | 7.8 | 24.5 | 2.1 |
| 1 2 −2 | 2.5627 | 34.99 | 2 | 60.6 | 4.8 | 19.0 | 1.2 |
| 1 −2 2 | 2.5472 | 35.21 | 2 | 51.6 | 3.4 | 14.4 | 0.7 |
| 2 1 4 | 2.5247 | 35.53 | 2 | 61.4 | 4.7 | 13.5 | 0.6 |
| 1 3 1 | 2.4997 | 35.90 | 2 | 49.7 | 3.0 | 22.2 | 1.5 |
| 0 3 1 | 2.4228 | 37.08 | 2 | 44.9 | 2.3 | 34.9 | 3.6 |
| 0 3 0 | 2.3940 | 37.54 | 2 | 37.8 | 1.6 | 36.8 | 3.9 |
| 3 0 1 | 2.3681 | 37.96 | 2 | 69.9 | 5.3 | 55.0 | 8.5 |
| 1 −1 4 | 2.3396 | 38.45 | 2 | 20.5 | 0.4 | 35.1 | 3.4 |
| 0 1 −4 | 2.3339 | 38.54 | 2 | 48.3 | 2.5 | 58.5 | 9.4 |
| 0 2 −3 | 2.3155 | 38.86 | 2 | 92.1 | 8.8 | 41.8 | 4.7 |
| 0 2 4 | 2.3025 | 39.09 | 2 | 18.9 | 0.4 | 32.8 | 2.9 |
| 2 3 2 | 2.2858 | 39.39 | 2 | 43.3 | 1.9 | 53.9 | 7.7 |
| 1 3 3 | 2.2846 | 39.41 | 2 | 61.9 | 3.8 | 36.9 | 3.6 |
| 3 0 0 | 2.2831 | 39.44 | 2 | 79.8 | 6.4 | 41.1 | 4.5 |
| 2 3 1 | 2.2802 | 39.49 | 2 | 20.2 | 0.4 | 39.8 | 4.2 |
| −1 2 3 | 2.2736 | 39.61 | 2 | 25.7 | 0.7 | 55.3 | 8.0 |
| 1 −2 3 | 2.2294 | 40.43 | 2 | 41.5 | 1.6 | 47.7 | 5.7 |
| 3 0 3 | 2.2023 | 40.95 | 2 | 16.7 | 0.3 | 36.2 | 3.2 |
| −1 1 4 | 2.1939 | 41.11 | 2 | 42.9 | 1.7 | 70.7 | 12.3 |
| 3 2 3 | 2.1873 | 41.24 | 2 | 25.2 | 0.6 | 54.9 | 7.4 |
| 2 3 0 | 2.1740 | 41.50 | 2 | 31.3 | 0.9 | 53.8 | 7.0 |
| 1 0 5 | 2.1698 | 41.59 | 2 | 59.8 | 3.2 | 30.0 | 2.2 |
| 1 2 −3 | 2.1593 | 41.80 | 2 | 29.6 | 0.8 | 32.3 | 2.5 |
| 2 −2 2 | 2.1368 | 42.26 | 2 | 16.0 | 0.2 | 49.7 | 5.8 |
| 1 −3 0 | 2.1326 | 42.35 | 2 | 35.1 | 1.0 | 36.4 | 3.1 |
| 3 0 −1 | 2.1144 | 42.73 | 2 | 80.8 | 5.5 | 68.2 | 10.6 |
| 3 1 4 | 2.1073 | 42.88 | 2 | 67.5 | 3.8 | 52.8 | 6.3 |
| 3 −1 1 | 2.1025 | 42.98 | 2 | 63.3 | 3.3 | 17.4 | 0.7 |
| 0 0 5 | 2.0902 | 43.25 | 2 | 33.7 | 0.9 | 39.2 | 3.5 |
| 1 3 4 | 2.0635 | 43.84 | 2 | 65.5 | 3.4 | 30.0 | 2.0 |
| 3 −1 0 | 2.0615 | 43.88 | 2 | 57.6 | 2.6 | 50.5 | 5.6 |
| 0 3 −2 | 2.0512 | 44.11 | 2 | 35.8 | 1.0 | 42.5 | 3.9 |
| 2 0 5 | 2.0475 | 44.20 | 2 | 54.9 | 2.3 | 44.7 | 4.3 |
| 2 3 4 | 2.0225 | 44.77 | 2 | 61.5 | 2.8 | 32.9 | 2.3 |
| 2 3 −1 | 2.0034 | 45.22 | 2 | 72.0 | 3.8 | 52.5 | 5.7 |
| −1 2 4 | 1.9755 | 45.90 | 2 | 56.7 | 2.3 | 50.4 | 5.1 |
| 2 −2 3 | 1.9668 | 46.11 | 2 | 63.9 | 2.9 | 51.9 | 5.4 |
| 3 3 2 | 1.9658 | 46.14 | 2 | 26.9 | 0.5 | 42.3 | 3.6 |
| 0 2 −4 | 1.9632 | 46.20 | 2 | 51.9 | 1.9 | 58.0 | 6.7 |
| 1 −1 5 | 1.9538 | 46.44 | 2 | 60.9 | 2.6 | 34.4 | 2.3 |
| 0 2 5 | 1.9530 | 46.46 | 2 | 75.4 | 3.9 | 55.8 | 6.2 |
| 3 −1 3 | 1.9502 | 46.53 | 2 | 72.3 | 3.6 | 52.2 | 5.4 |
| 1 −2 4 | 1.9368 | 46.87 | 2 | 53.0 | 1.9 | 49.1 | 4.7 |
| 3 3 1 | 1.9343 | 46.94 | 2 | 50.2 | 1.7 | 38.3 | 2.9 |
| 0 3 4 | 1.9322 | 46.99 | 2 | 62.7 | 2.6 | 44.7 | 3.9 |
| 1 −3 2 | 1.9319 | 47.00 | 2 | 63.5 | 2.7 | 45.8 | 4.1 |
| 3 1 −2 | 1.8966 | 47.93 | 2 | 63.4 | 2.6 | 30.9 | 1.8 |
| 1 4 1 | 1.8788 | 48.41 | 2 | 122.3 | 9.4 | 78.3 | 11.3 |
| 2 2 −3 | 1.8730 | 48.57 | 2 | 46.3 | 1.3 | 37.9 | 2.6 |
| −1 3 3 | 1.8728 | 48.58 | 2 | 50.5 | 1.6 | 37.1 | 2.5 |
| 1 4 2 | 1.8716 | 48.61 | 2 | 67.8 | 2.9 | 53.2 | 5.2 |
| 2 0 −4 | 1.8498 | 49.22 | 2 | 59.6 | 2.2 | 62.5 | 7.0 |
| 3 2 5 | 1.8492 | 49.23 | 2 | 45.7 | 1.3 | 41.6 | 3.1 |
| −1 1 5 | 1.8465 | 49.31 | 2 | 64.3 | 2.5 | 42.4 | 3.2 |
| 4 1 2 | 1.8393 | 49.52 | 2 | 117.8 | 8.3 | 75.8 | 10.2 |
| 1 4 0 | 1.8276 | 49.86 | 2 | 42.8 | 1.1 | 42.5 | 3.2 |
| 2 1 6 | 1.8230 | 49.99 | 2 | 22.7 | 0.3 | 40.4 | 2.9 |
| 0 4 1 | 1.8208 | 50.06 | 2 | 83.5 | 4.1 | 52.5 | 4.8 |
| 4 1 1 | 1.8172 | 50.16 | 2 | 34.7 | 0.7 | 42.0 | 3.1 |
| 1 0 6 | 1.8091 | 50.40 | 2 | 67.8 | 2.6 | 57.4 | 5.7 |
| 1 4 3 | 1.8078 | 50.44 | 2 | 42.3 | 1.0 | 48.7 | 4.1 |
| 4 1 3 | 1.8057 | 50.50 | 2 | 74.3 | 3.2 | 55.6 | 5.3 |
| 3 −1 4 | 1.7996 | 50.69 | 2 | 59.3 | 2.0 | 40.9 | 2.9 |
| 0 4 2 | 1.7920 | 50.92 | 2 | 53.1 | 1.6 | 46.7 | 3.7 |
| 2 4 3 | 1.7813 | 51.24 | 2 | 73.3 | 3.0 | 39.5 | 2.6 |
| 2 2 6 | 1.7777 | 51.36 | 2 | 98.1 | 5.3 | 55.9 | 5.2 |
| 2 0 6 | 1.7565 | 52.02 | 2 | 76.1 | 3.1 | 52.4 | 4.5 |
| 4 1 0 | 1.7452 | 52.38 | 2 | 76.2 | 3.1 | 60.9 | 6.0 |
| 1 4 −1 | 1.7308 | 52.86 | 2 | 52.1 | 1.4 | 43.1 | 3.0 |
| 1 4 4 | 1.7030 | 53.79 | 2 | 89.2 | 3.9 | 67.1 | 7.0 |
| 1 −2 5 | 1.6896 | 54.25 | 2 | 86.7 | 3.7 | 47.7 | 3.5 |
| 3 1 −3 | 1.6881 | 54.30 | 2 | 76.0 | 2.8 | 60.7 | 5.6 |
| 0 2 6 | 1.6806 | 54.56 | 2 | 73.3 | 2.6 | 56.6 | 4.9 |
| 3 4 2 | 1.6631 | 55.18 | 2 | 64.2 | 1.9 | 52.1 | 4.0 |
| 4 3 2 | 1.6467 | 55.78 | 2 | 65.2 | 1.9 | 50.5 | 3.7 |
| 4 3 3 | 1.6417 | 55.97 | 2 | 67.1 | 2.0 | 54.6 | 4.3 |
| 4 1 −1 | 1.6392 | 56.06 | 2 | 105.2 | 5.0 | 75.0 | 8.2 |
| 3 −1 5 | 1.6376 | 56.12 | 2 | 74.2 | 2.5 | 66.4 | 6.4 |
| 3 4 1 | 1.6341 | 56.25 | 2 | 52.2 | 1.2 | 53.0 | 4.1 |
| 4 −1 1 | 1.6311 | 56.36 | 2 | 37.4 | 0.6 | 46.8 | 3.2 |
| −1 4 2 | 1.6223 | 56.69 | 2 | 49.4 | 1.1 | 57.0 | 4.6 |
| 1 −4 1 | 1.6160 | 56.94 | 2 | 58.9 | 1.5 | 54.7 | 4.2 |
| 4 1 5 | 1.6140 | 57.01 | 2 | 71.7 | 2.2 | 48.2 | 3.3 |
| 1 4 −2 | 1.6084 | 57.23 | 2 | 114.6 | 5.6 | 82.0 | 9.5 |
| 4 −1 0 | 1.5961 | 57.71 | 2 | 76.9 | 2.5 | 63.5 | 5.6 |
| −2 3 3 | 1.5894 | 57.98 | 2 | 70.7 | 2.1 | 49.8 | 3.4 |
| 2 4 5 | 1.5892 | 57.99 | 2 | 65.4 | 1.8 | 55.6 | 4.3 |
| 4 −1 3 | 1.5861 | 58.11 | 2 | 65.5 | 1.8 | 52.1 | 3.7 |
| 1 4 5 | 1.5773 | 58.47 | 2 | 54.6 | 1.2 | 50.4 | 3.5 |
| −4 1 1 | 1.5294 | 60.49 | 2 | 87.2 | 2.9 | 66.7 | 5.8 |
| 3 −3 0 | 1.5100 | 61.34 | 2 | 48.6 | 0.9 | 51.5 | 3.4 |
| 3 1 −4 | 1.5040 | 61.62 | 2 | 43.4 | 0.7 | 50.2 | 3.2 |
| 1 −2 6 | 1.4869 | 62.40 | 2 | 43.8 | 0.7 | 50.1 | 3.1 |
| −3 3 1 | 1.4790 | 62.77 | 2 | 40.4 | 0.6 | 51.3 | 3.2 |
| 2 3 7 | 1.4722 | 63.10 | 2 | 61.7 | 1.3 | 50.1 | 3.0 |
| 2 4 6 | 1.4683 | 63.29 | 2 | 87.0 | 2.6 | 64.9 | 5.1 |
| −3 3 2 | 1.4228 | 65.56 | 2 | 100.1 | 3.2 | 86.1 | 8.5 |
| 2 2 8 | 1.3803 | 67.84 | 2 | 38.7 | 0.4 | 51.2 | 2.9 |
| 3 −3 4 | 1.3515 | 69.49 | 2 | 79.1 | 1.8 | 59.7 | 3.8 |
| 3 1 −5 | 1.3464 | 69.80 | 2 | 63.7 | 1.1 | 62.5 | 4.1 |

### Limits

As a test, six supercells were drawn from the harmonic phonons' own distribution of displacements, with zero-point motion. This is the rms force that the harmonic constants miss in them, as a share of the whole, at the first of 100, 300 and 600 K where it passes 40%. The test's supercell is smaller than the phonons', and has harmonic constants of its own. A large share need not shift an element's mean frequency much.

| T (K) | All atoms of S3 | F | Si | Sc | As |
| --- | --- | --- | --- | --- | --- |
| 300 | 57% | 66% | 44% | 29% | 32% |

Texture, absorption, anomalous scattering and diffuse scattering are left out. No thermal expansion could be calculated for S3, so its cell is the static one, and a warm sample's lines would shift. With the force constants interpolated between the supercell's own wave vectors, S3 has imaginary modes down to 0.52i THz, which are left out of any sum that meets them. At q = (1/5, 1/5, 1/5) in the conventional cell's reciprocal axes, interpolation gives 0.52i THz, and a supercell that holds that wave vector gives 0.25 THz. So that mode is an artefact of the interpolation. False softness tends to overstate the atoms' thermal motion, and makes other values that hang on the lowest modes less sure. In S3 57% of the rms force at 300 K isn't harmonic, so its values at that temperature and above are rough. No separate long-range electric term is added to the phonons, so the splitting of longitudinal from transverse optical modes is missing at Γ and rough near it.

## Local structure and the atoms' vibrations of polymorph S3

The phonons here are calculated in the learned interatomic potential that was used for the structure search.

Total scattering and X-ray absorption fine structure see distances between atoms, blurred by vibration. Neighbours tend to move together, so the blur is less than their separate motions would give. For two atoms joined by the unit vector d, the mean square relative displacement is σ² = d·U₁·d + d·U₂·d − 2⟨(d·u₁)(d·u₂)⟩, where U is an atom's own mean square displacement and the last term is summed over all the phonons with their phases.

### Polymorph S3

The phonons are the learned potential's, from a supercell of 2840 atoms and a mesh of 8×8×6 wave vectors. Distances are those of its static structure, with no thermal expansion.

#### Near contacts

Each row is a set of contacts that symmetry makes equal, in the first shell of its two elements. Two elements are listed if their shortest distance is within 1.25 times the larger of their nearest-neighbour distances. A shell ends at the widest gap in their distances that begins within 1.35 times the shortest. σ² is in Å². The last column is the share of the two atoms' separate motion at 300 K that their moving together removes.

| Pair | Length (Å) | In the primitive cell | σ² at 20 K | σ² at 100 K | σ² at 200 K | σ² at 300 K | σ² at 450 K | σ² at 600 K | Correlation |
| --- | --- | --- | --- | --- | --- | --- | --- | --- | --- |
| Si–F | 1.546 | 1 | 0.0015 | 0.0015 | 0.0015 | 0.0015 | 0.0016 | 0.0018 | 98% |
| Si–F | 1.547 | 1 | 0.0015 | 0.0015 | 0.0015 | 0.0015 | 0.0016 | 0.0018 | 98% |
| Si–F | 1.547 | 1 | 0.0015 | 0.0015 | 0.0015 | 0.0015 | 0.0016 | 0.0018 | 98% |
| Si–F | 1.550 | 1 | 0.0015 | 0.0015 | 0.0015 | 0.0015 | 0.0016 | 0.0018 | 99% |
| Si–F | 1.553 | 1 | 0.0015 | 0.0015 | 0.0015 | 0.0015 | 0.0017 | 0.0018 | 98% |
| Si–F | 1.554 | 1 | 0.0015 | 0.0015 | 0.0015 | 0.0015 | 0.0017 | 0.0018 | 98% |
| Si–F | 1.554 | 1 | 0.0015 | 0.0015 | 0.0015 | 0.0016 | 0.0017 | 0.0019 | 99% |
| Si–F | 1.579 | 1 | 0.0017 | 0.0017 | 0.0017 | 0.0018 | 0.0020 | 0.0023 | 97% |
| Sc–F | 1.977 | 1 | 0.0027 | 0.0028 | 0.0031 | 0.0037 | 0.0048 | 0.0060 | 93% |
| Sc–F | 1.987 | 1 | 0.0026 | 0.0027 | 0.0029 | 0.0034 | 0.0044 | 0.0054 | 86% |
| Sc–F | 1.988 | 1 | 0.0026 | 0.0027 | 0.0029 | 0.0034 | 0.0044 | 0.0055 | 90% |
| Sc–F | 1.994 | 1 | 0.0027 | 0.0027 | 0.0030 | 0.0035 | 0.0045 | 0.0057 | 85% |
| Sc–F | 1.999 | 1 | 0.0028 | 0.0029 | 0.0033 | 0.0040 | 0.0052 | 0.0066 | 93% |
| Sc–F | 2.006 | 1 | 0.0028 | 0.0028 | 0.0031 | 0.0037 | 0.0048 | 0.0061 | 84% |
| Sc–F | 2.008 | 1 | 0.0027 | 0.0027 | 0.0030 | 0.0036 | 0.0047 | 0.0059 | 89% |
| Sc–F | 2.017 | 1 | 0.0028 | 0.0029 | 0.0032 | 0.0038 | 0.0050 | 0.0063 | 89% |
| Sc–F | 2.025 | 1 | 0.0029 | 0.0030 | 0.0034 | 0.0042 | 0.0055 | 0.0070 | 83% |
| Sc–F | 2.027 | 1 | 0.0028 | 0.0029 | 0.0033 | 0.0040 | 0.0052 | 0.0066 | 83% |
| Sc–F | 2.052 | 1 | 0.0030 | 0.0031 | 0.0037 | 0.0046 | 0.0061 | 0.0078 | 93% |
| Sc–F | 2.053 | 1 | 0.0030 | 0.0032 | 0.0038 | 0.0046 | 0.0062 | 0.0079 | 92% |
| Sc–F | 2.058 | 1 | 0.0032 | 0.0033 | 0.0039 | 0.0048 | 0.0065 | 0.0083 | 86% |
| Sc–F | 2.060 | 1 | 0.0030 | 0.0032 | 0.0038 | 0.0047 | 0.0064 | 0.0081 | 92% |
| Sc–F | 2.066 | 1 | 0.0031 | 0.0033 | 0.0040 | 0.0050 | 0.0067 | 0.0085 | 92% |
| Sc–F | 2.120 | 1 | 0.0040 | 0.0043 | 0.0054 | 0.0070 | 0.0097 | 0.0126 | 84% |
| Sc–F | 2.221 | 1 | 0.0040 | 0.0049 | 0.0070 | 0.0094 | 0.0134 | 0.0175 | 68% |
| Sc–F | 2.257 | 1 | 0.0046 | 0.0060 | 0.0089 | 0.0123 | 0.0177 | 0.0232 | 68% |
| Sc–F | 2.319 | 1 | 0.0050 | 0.0069 | 0.0108 | 0.0152 | 0.0220 | 0.0290 | 48% |
| Sc–F | 2.414 | 1 | 0.0057 | 0.0102 | 0.0175 | 0.0252 | 0.0370 | 0.0490 | 28% |
| Sc–F | 2.621 | 1 | 0.0102 | 0.0234 | 0.0435 | 0.0641 | 0.0954 | 0.1268 | 21% |
| As–F | 1.671 | 1 | 0.0014 | 0.0014 | 0.0014 | 0.0015 | 0.0017 | 0.0020 | 98% |
| As–F | 1.673 | 1 | 0.0014 | 0.0014 | 0.0015 | 0.0015 | 0.0017 | 0.0020 | 98% |
| As–F | 1.673 | 1 | 0.0014 | 0.0014 | 0.0014 | 0.0015 | 0.0017 | 0.0020 | 98% |
| As–F | 1.674 | 1 | 0.0014 | 0.0014 | 0.0015 | 0.0015 | 0.0017 | 0.0020 | 97% |
| As–F | 1.679 | 1 | 0.0015 | 0.0015 | 0.0015 | 0.0016 | 0.0018 | 0.0021 | 98% |
| As–F | 1.686 | 1 | 0.0015 | 0.0015 | 0.0015 | 0.0016 | 0.0018 | 0.0021 | 98% |
| As–F | 1.686 | 1 | 0.0015 | 0.0015 | 0.0015 | 0.0016 | 0.0018 | 0.0021 | 98% |
| As–F | 1.686 | 1 | 0.0015 | 0.0015 | 0.0015 | 0.0016 | 0.0018 | 0.0021 | 98% |
| As–F | 1.687 | 1 | 0.0015 | 0.0015 | 0.0015 | 0.0016 | 0.0018 | 0.0022 | 99% |
| As–F | 1.691 | 1 | 0.0015 | 0.0015 | 0.0015 | 0.0016 | 0.0019 | 0.0022 | 98% |
| As–F | 1.727 | 1 | 0.0017 | 0.0018 | 0.0019 | 0.0021 | 0.0025 | 0.0030 | 93% |
| As–F | 1.750 | 1 | 0.0019 | 0.0019 | 0.0020 | 0.0022 | 0.0027 | 0.0033 | 94% |
| As–F | 1.751 | 1 | 0.0018 | 0.0018 | 0.0019 | 0.0021 | 0.0026 | 0.0032 | 92% |
| As–F | 1.760 | 1 | 0.0019 | 0.0019 | 0.0020 | 0.0023 | 0.0028 | 0.0034 | 94% |
| As–F | 1.832 | 1 | 0.0023 | 0.0023 | 0.0025 | 0.0030 | 0.0038 | 0.0048 | 95% |
| As–F | 1.842 | 1 | 0.0023 | 0.0024 | 0.0026 | 0.0031 | 0.0040 | 0.0050 | 95% |
| As–F | 1.858 | 1 | 0.0025 | 0.0025 | 0.0029 | 0.0034 | 0.0045 | 0.0056 | 94% |
| As–F | 1.859 | 1 | 0.0025 | 0.0025 | 0.0029 | 0.0035 | 0.0045 | 0.0057 | 94% |

Where a shell is narrow, a measurement sees its thermal σ² and the static variance of its lengths added together. By kind, and split at any gap of over 0.2 Å, these are:

| Pair | Contacts in the primitive cell | Mean length (Å) | Static variance (Å²) | Thermal σ² at 20 K (Å²) | At 300 K | Range of lengths (Å) | Range of σ² at 300 K |
| --- | --- | --- | --- | --- | --- | --- | --- |
| Si–F | 8 | 1.554 | 0.0001 | 0.0015 | 0.0016 | 1.546 to 1.579 | 0.0015 to 0.0018 |
| Sc–F from 1.98 Å | 20 | 2.082 | 0.0143 | 0.0033 | 0.0065 | 1.977 to 2.414 | 0.0034 to 0.0252 |
| Sc–F from 2.62 Å | 1 | 2.621 | 0.0000 | 0.0102 | 0.0641 | 2.621 to 2.621 | 0.0641 to 0.0641 |
| As–F | 18 | 1.733 | 0.0046 | 0.0018 | 0.0021 | 1.671 to 1.859 | 0.0015 to 0.0035 |

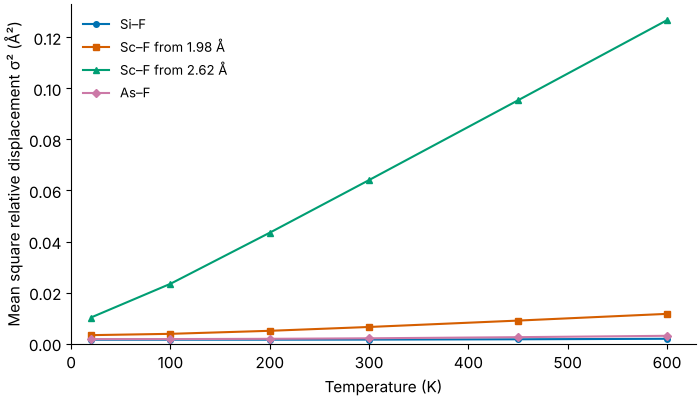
The mean σ² of each kind of near contact in S3. A stiff bond has a small value that rises slowly.

#### Pair distribution

Every pair within 13.5 Å adds a Gaussian of variance σ² at its distance. With ρᵢⱼ(r) the pairs of two elements per Å and per atom, each counted from both of its atoms, ρ the atoms per Å³ and w an element's weight, G(r) = Σ wᵢ·wⱼ·ρᵢⱼ(r)/(⟨w⟩²·r) − 4πr·ρ. Here ρ = 1/14.392. For X-rays w is taken as the atomic number, and for neutrons it is the natural element's scattering length in pymatgen's table. At 300 K, in 1/Å²:

| r (Å) | X-rays | neutrons |
| --- | --- | --- |
| 1.20 | −1.05 | −1.05 |
| 1.30 | −1.13 | −1.13 |
| 1.40 | −1.22 | −1.22 |
| 1.50 | −0.33 | −0.62 |
| 1.60 | 0.59 | −0.20 |
| 1.70 | 5.24 | 1.70 |
| 1.80 | 0.70 | −0.48 |
| 1.90 | 0.01 | −0.25 |
| 2.00 | 1.16 | 2.25 |
| 2.10 | −0.18 | 0.47 |
| 2.20 | −1.32 | −1.08 |
| 2.30 | −1.01 | −0.56 |
| 2.40 | 0.42 | 1.63 |
| 2.50 | 0.89 | 2.39 |
| 2.60 | −0.25 | 0.73 |
| 2.70 | −0.93 | −0.26 |
| 2.80 | −0.98 | −0.33 |
| 2.90 | −1.06 | −0.43 |
| 3.00 | −1.27 | −0.73 |
| 3.10 | −1.51 | −1.07 |
| 3.20 | −1.48 | −1.09 |
| 3.30 | −1.20 | −0.83 |
| 3.40 | −0.96 | −0.72 |
| 3.50 | −0.43 | −0.23 |
| 3.60 | −0.07 | −0.13 |
| 3.70 | 1.15 | 0.43 |
| 3.80 | 2.27 | 1.26 |
| 3.90 | 1.15 | 0.66 |
| 4.00 | 0.19 | −0.09 |
| 4.10 | −0.01 | −0.23 |
| 4.20 | 0.03 | −0.10 |
| 4.30 | 0.13 | 0.11 |
| 4.40 | 0.21 | 0.22 |
| 4.50 | 0.27 | 0.21 |
| 4.60 | 0.32 | 0.24 |
| 4.70 | 0.46 | 0.44 |
| 4.80 | 0.67 | 0.67 |
| 4.90 | 0.67 | 0.67 |
| 5.00 | 0.27 | 0.40 |
| 5.10 | −0.23 | 0.09 |
| 5.20 | −0.44 | −0.04 |
| 5.30 | −0.29 | 0.08 |
| 5.40 | −0.05 | 0.16 |
| 5.50 | 0.13 | 0.03 |
| 5.60 | 0.25 | −0.12 |
| 5.70 | 0.23 | −0.27 |
| 5.80 | 0.04 | −0.49 |
| 5.90 | −0.21 | −0.66 |
| 6.00 | −0.36 | −0.68 |
| 6.10 | −0.41 | −0.60 |
| 6.20 | −0.40 | −0.47 |
| 6.30 | −0.29 | −0.27 |
| 6.40 | −0.12 | −0.06 |
| 6.50 | −0.04 | 0.04 |
| 6.60 | −0.12 | 0.00 |
| 6.70 | −0.23 | −0.06 |
| 6.80 | −0.30 | −0.09 |
| 6.90 | −0.34 | −0.07 |
| 7.00 | −0.34 | 0.00 |
| 7.10 | −0.21 | 0.12 |
| 7.20 | 0.03 | 0.27 |
| 7.30 | 0.36 | 0.49 |
| 7.40 | 0.62 | 0.64 |
| 7.50 | 0.63 | 0.58 |
| 7.60 | 0.38 | 0.31 |
| 7.70 | 0.07 | 0.01 |
| 7.80 | 0.02 | −0.07 |
| 7.90 | 0.11 | −0.03 |
| 8.00 | 0.19 | 0.00 |

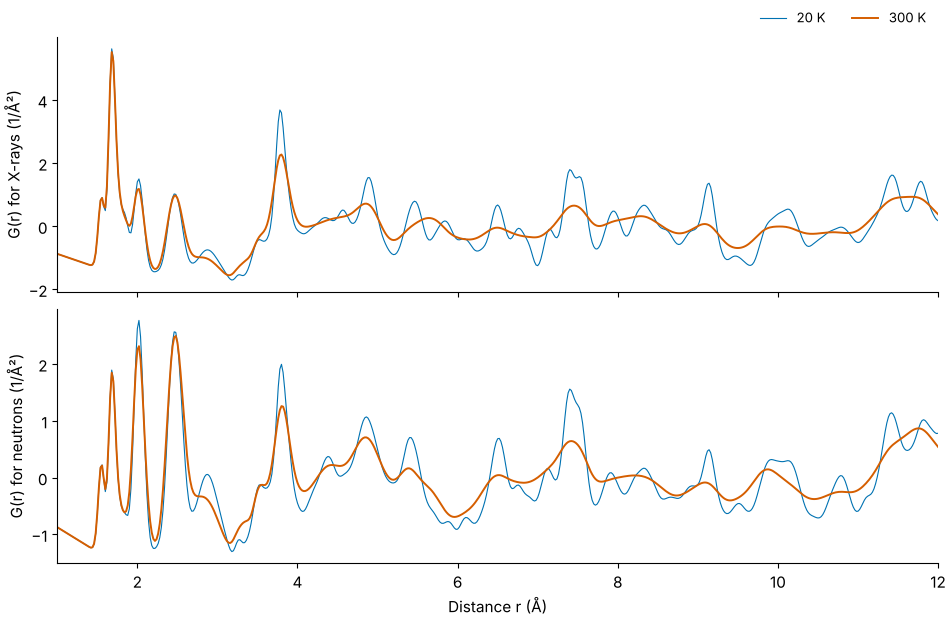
The reduced pair distribution function of S3 at 20 and 300 K, weighted for X-rays and for neutrons. The peaks' widths come from harmonic vibration alone, with no instrument's blur.

#### Kinetic energies and isotopes

An atom's kinetic energy K is half of its share of every mode's energy, and its mean force constant is its mass times its mean square angular frequency. K exceeds the classical 3kT/2 by an amount that, when hot, goes as the force constant over the mass, so among one element's sites the stiffest draws the heavy isotopes most. Modes too soft to count elsewhere are given their classical energy here. For a nominal isotope one unit heavier than the element's mean mass m, whether or not it has one, ln β = (K/kT − 3/2)/(m + 1), to first order in the mass. For the first site below at 300 K that is (52.440/25.852 − 1.5)/(19.00 + 1) = 26.43×10⁻³. Between two phases at equilibrium the difference of their 1000 ln β is the vibrational part of the fractionation, per thousand. In the heaviest elements the nucleus's size matters more.

| Element | Atoms | Nearest neighbour (Å) | K at 20 K (meV) | K at 300 K | K at 600 K | Force constant (N/m) | 1000 ln β at 300 K | At 600 K |
| --- | --- | --- | --- | --- | --- | --- | --- | --- |
| F | 1 | 1.679 | 35.660 | 52.440 | 85.152 | 239 | 26.43 | 7.35 |
| F | 1 | 1.547 | 32.604 | 52.702 | 85.725 | 264 | 26.93 | 7.90 |
| F | 1 | 1.673 | 35.335 | 52.504 | 85.219 | 241 | 26.55 | 7.41 |
| F | 1 | 1.686 | 35.231 | 52.224 | 85.012 | 234 | 26.01 | 7.21 |
| F | 1 | 1.858 | 31.051 | 48.229 | 82.557 | 154 | 18.28 | 4.84 |
| F | 1 | 1.994 | 28.822 | 47.042 | 81.930 | 135 | 15.98 | 4.23 |
| F | 1 | 2.006 | 28.375 | 46.769 | 81.771 | 129 | 15.46 | 4.08 |
| F | 1 | 1.859 | 30.904 | 48.284 | 82.596 | 155 | 18.39 | 4.87 |
| F | 1 | 1.760 | 33.974 | 50.109 | 83.636 | 188 | 21.92 | 5.88 |
| F | 1 | 1.550 | 32.041 | 52.521 | 85.608 | 260 | 26.58 | 7.79 |
| F | 1 | 1.750 | 33.834 | 50.308 | 83.775 | 193 | 22.30 | 6.01 |
| F | 1 | 1.751 | 35.168 | 50.909 | 84.106 | 203 | 23.46 | 6.33 |
| F | 1 | 1.999 | 30.984 | 47.812 | 82.310 | 146 | 17.47 | 4.60 |
| F | 1 | 1.546 | 31.942 | 52.568 | 85.667 | 263 | 26.67 | 7.84 |
| F | 1 | 1.547 | 32.549 | 52.663 | 85.705 | 264 | 26.86 | 7.88 |
| F | 1 | 1.579 | 33.172 | 51.793 | 84.969 | 236 | 25.17 | 7.17 |
| F | 1 | 1.554 | 31.505 | 52.310 | 85.468 | 256 | 26.17 | 7.65 |
| F | 1 | 1.554 | 32.473 | 52.496 | 85.554 | 258 | 26.53 | 7.74 |
| F | 1 | 1.727 | 34.222 | 50.828 | 84.111 | 204 | 23.31 | 6.34 |
| F | 1 | 1.977 | 29.171 | 46.985 | 81.874 | 133 | 15.87 | 4.18 |
| F | 1 | 1.988 | 29.178 | 47.155 | 81.988 | 136 | 16.20 | 4.29 |
| F | 1 | 1.987 | 28.679 | 47.182 | 82.016 | 137 | 16.25 | 4.31 |
| F | 1 | 1.832 | 31.488 | 48.766 | 82.874 | 164 | 19.32 | 5.14 |
| F | 1 | 1.687 | 34.537 | 51.997 | 84.885 | 230 | 25.57 | 7.09 |
| F | 1 | 1.691 | 34.391 | 51.782 | 84.748 | 225 | 25.15 | 6.96 |
| F | 1 | 1.674 | 34.246 | 52.115 | 85.010 | 235 | 25.80 | 7.21 |
| F | 1 | 1.673 | 34.568 | 52.183 | 85.049 | 236 | 25.93 | 7.25 |
| F | 1 | 1.553 | 31.578 | 52.308 | 85.469 | 256 | 26.17 | 7.65 |
| F | 1 | 1.686 | 34.160 | 51.669 | 84.706 | 224 | 24.93 | 6.92 |
| F | 1 | 1.842 | 31.980 | 48.747 | 82.848 | 163 | 19.28 | 5.12 |
| F | 1 | 1.671 | 34.957 | 52.369 | 85.160 | 240 | 26.29 | 7.35 |
| F | 1 | 1.686 | 34.881 | 52.071 | 84.925 | 231 | 25.71 | 7.13 |
| Si | 1 | 1.546 | 57.518 | 70.353 | 96.766 | 935 | 41.99 | 12.77 |
| Si | 1 | 1.550 | 57.818 | 70.823 | 97.083 | 951 | 42.62 | 12.99 |
| Sc | 1 | 1.987 | 26.668 | 46.263 | 81.505 | 287 | 6.30 | 1.66 |
| Sc | 1 | 1.977 | 27.370 | 46.498 | 81.628 | 296 | 6.50 | 1.71 |
| Sc | 1 | 1.988 | 29.336 | 47.286 | 82.043 | 326 | 7.16 | 1.89 |
| As | 1 | 1.673 | 34.100 | 51.977 | 84.881 | 907 | 6.72 | 1.87 |
| As | 1 | 1.671 | 32.947 | 51.811 | 84.853 | 907 | 6.64 | 1.86 |
| As | 1 | 1.673 | 32.969 | 51.847 | 84.870 | 909 | 6.66 | 1.86 |

### Limits

As a test, six supercells were drawn from the harmonic phonons' own distribution of displacements, with zero-point motion. This is the rms force that the harmonic constants miss in them, as a share of the whole, at the first of 100, 300 and 600 K where it passes 40%. The test's supercell is smaller than the phonons', and has harmonic constants of its own. A large share need not shift an element's mean frequency much.

| T (K) | All atoms of S3 | F | Si | Sc | As |
| --- | --- | --- | --- | --- | --- |
| 300 | 57% | 66% | 44% | 29% | 32% |

The motion is harmonic, so the peaks are symmetric. These values have no error bar of their own. With the force constants interpolated between the supercell's own wave vectors, S3 has imaginary modes down to 0.52i THz, which are left out of any sum that meets them. At q = (1/5, 1/5, 1/5) in the conventional cell's reciprocal axes, interpolation gives 0.52i THz, and a supercell that holds that wave vector gives 0.25 THz. So that mode is an artefact of the interpolation. False softness tends to overstate the atoms' thermal motion, and makes other values that hang on the lowest modes less sure. In S3 57% of the rms force at 300 K isn't harmonic, so its values at that temperature and above are rough. No separate long-range electric term is added to the phonons, so the splitting of longitudinal from transverse optical modes is missing at Γ and rough near it.

## Optical properties of Sc3Si2As3F32 in polymorph S3

It is one ordered structure, in space group P1.

#### Set-up

The cell has 40 atoms, and these vectors in Å, which fix the axes x, y and z and all fractional coordinates: a₁ = (7.3588, 0.0181, 0.0042); a₂ = (1.9055, 7.2878, 0.0273); a₃ = (3.4938, 1.7318, 10.4590). The ground state is that of r²SCAN+rVV10 in VASP, at 600 eV on a 3×3×2 mesh, with 310 valence electrons.

```
       N       E                     dE             d eps       ncg     rms          rms(c)
DAV:   1    -0.316071053067E+03   -0.31607E+03   -0.69710E+00  6416   0.197E+01    0.384E+00
DAV:   2    -0.315917967610E+03    0.15309E+00   -0.67978E-01  6920   0.671E+00    0.260E+00
DAV:   3    -0.315914003643E+03    0.39640E-02   -0.12559E-01  7200   0.236E+00    0.125E+00
DAV:   4    -0.315914215817E+03   -0.21217E-03   -0.21120E-02  6992   0.134E+00    0.293E-01
DAV:   5    -0.315913720235E+03    0.49558E-03   -0.55627E-03  7400   0.599E-01    0.969E-02
DAV:   6    -0.315913686484E+03    0.33751E-04   -0.99350E-04  6936   0.263E-01    0.503E-02
DAV:   7    -0.315913651238E+03    0.35246E-04   -0.68670E-05  4736   0.103E-01    0.264E-02
DAV:   8    -0.315913622553E+03    0.28684E-04   -0.61833E-05  4488   0.871E-02    0.975E-03
DAV:   9    -0.315913618644E+03    0.39092E-05   -0.69504E-05  4168   0.581E-02
   1 F= -.31591362E+03 E0= -.31591362E+03  d E =-.300312E-34
```

Its density was then held while many empty bands were found on other meshes. ε₂ is the sum of the squared dipoles of all the vertical transitions at each energy, integrated by tetrahedra, and ε₁ follows from it by the Kramers–Kronig relation. This treats electrons and holes as independent, so it has no excitons, no local fields and no transitions that need a phonon. These are the optical run's main settings.

```
ENCUT = 600
NBANDS = 321
ISMEAR = -5
SIGMA = 0.03
METAGGA = R2SCAN
LUSE_VDW = True
BPARAM = 11.95
CPARAM = 0.0093
ICHARG = 11
LOPTICS = True
OMEGAMAX = 120
NEDOS = 12001
CSHIFT = 1e-06
```

#### Convergence

On the 3×2×2 mesh VASP's real part begins with the static tensor:

```
  frequency dependent      REAL DIELECTRIC FUNCTION (independent particle, no local field effects) density-density
     E(ev)        X           Y           Z          XY          YZ          ZX
    0.000000    1.978097    1.995094    1.952783   -0.013811    0.011318   -0.002429
```

On the 4×3×3 mesh VASP's real part begins with the static tensor:

```
  frequency dependent      REAL DIELECTRIC FUNCTION (independent particle, no local field effects) density-density
     E(ev)        X           Y           Z          XY          YZ          ZX
    0.000000    1.984690    2.001224    1.958383   -0.013646    0.011997   -0.002584
```

| Mesh | Distinct points | Bands | Complete to (eV) | Least direct gap (eV) | ε₁(0) along x | Along y | Along z | Mean |
| --- | --- | --- | --- | --- | --- | --- | --- | --- |
| 3×2×2 | 8 | 328 | 30.66 | 6.081 | 1.978 | 1.995 | 1.953 | 1.975 |
| 4×3×3 | 19 | 336 | 31.49 | 6.081 | 1.985 | 2.001 | 1.958 | 1.981 |

A run is complete up to its top band's lowest level, measured from the valence top. VASP rounds the number of bands up to suit its processors, so two meshes can have unlike numbers. The finer mesh is the one used from here on. As a check, the static limit was also summed directly from the dipoles at the mesh's points, as ε = 1 + (8π e²/V) Σ w r²/ΔE, where r² is the squared dipole as a mean over x, y and z, with e² = 14.400 eV Å, V = 560.11 Å³ and w each point's weight with its spins. That gives 1.980, against 1.981 from VASP. Up to 28 eV, where both runs are complete, this sum is 1.903 on the coarser mesh and 1.903 on the finer. The table shows how this sum and the oscillator strengths build up with the transitions' energy.

| Up to (eV) | ε₁(0) so far | Electrons' worth of strength |
| --- | --- | --- |
| 7 | 1.012 | 0.22 |
| 8 | 1.106 | 2.38 |
| 9 | 1.174 | 4.37 |
| 10 | 1.232 | 6.51 |
| 11 | 1.303 | 9.74 |
| 12 | 1.387 | 14.23 |
| 13 | 1.437 | 17.41 |
| 14 | 1.489 | 21.26 |
| 16 | 1.596 | 31.06 |
| 18 | 1.661 | 38.60 |
| 20 | 1.718 | 47.00 |
| 22 | 1.779 | 57.98 |
| 24 | 1.832 | 69.21 |
| 26 | 1.873 | 79.54 |
| 28 | 1.903 | 88.61 |
| 30 | 1.926 | 96.46 |
| all | 1.980 | 122.29 |

A complete set of bands would give about the cell's 310 electrons, so 188 are missing, all in transitions above 31.49 eV. One electron's strength at the energy ΔE adds (4π e² ħ²/mV)/ΔE² = 2.46 eV²/ΔE² to the static permittivity. So the permittivity here is too low, by at most 188 × 2.46/31.49² = 0.47, and by less as far as those transitions lie higher.

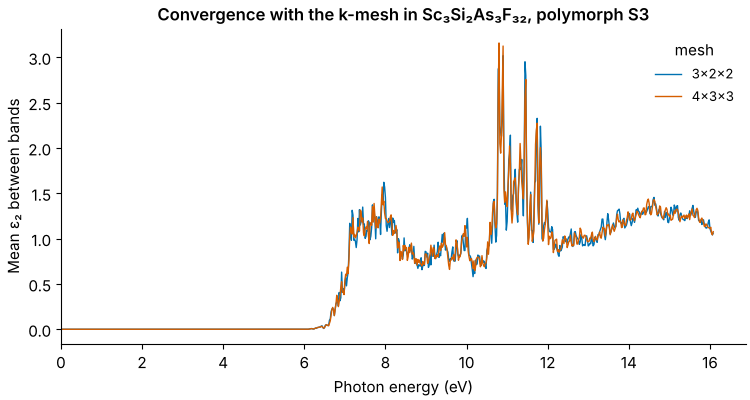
The mean ε₂ of transitions between bands on each k-mesh, as calculated, with no shift and no further smoothing.

#### The gap

The band edges were sought on the finer mesh and in a further run at the held density, at Γ and at the band edges' own points. These are VASP's levels in eV round the gap, where the edges and the least direct gap lie.

```
 k-point     2 :       0.0000    0.3333    0.0000
  band No.  band energies     occupation
    154      -3.1189      2.00000
    155      -3.0072      2.00000
    156       3.1453      0.00000
    157       3.3441      0.00000
 k-point     1 :       0.0000    0.0000    0.0000
  band No.  band energies     occupation
    154      -3.1214      2.00000
    155      -3.0143      2.00000
    156       3.0665      0.00000
    157       3.2758      0.00000
```

So r²SCAN+rVV10 has the valence top at (0, 0.333, 0) and the conduction bottom at Γ, and its gap is 3.0665 − (-3.0072) = 6.074 eV. The least direct gap is 6.081 eV, at Γ.

A semilocal functional tends to make gaps too narrow, so the levels were calculated again in the hybrid HSE06. A gap needs fewer k-points than a spectrum does. It was run at 500 eV on a 2×2×2 mesh, with the band edges' own points added at no weight where the mesh lacks them. r²SCAN was run first with the same settings and no rVV10, to give the starting orbitals and a gap to compare with.

```
 k-point     3 :       0.0000    0.5000    0.0000
  band No.  band energies     occupation
    154      -3.1181      2.00000
    155      -3.0061      2.00000
    156       3.1695      0.00000
    157       3.4027      0.00000
 k-point     1 :       0.0000    0.0000    0.0000
  band No.  band energies     occupation
    154      -3.1214      2.00000
    155      -3.0145      2.00000
    156       3.0761      0.00000
    157       3.2835      0.00000
```

Its gap is 3.0761 − (-3.0061) = 6.082 eV, and its least direct gap among these few points 6.091 eV. The hybrid then took these settings and cycles.

```
ENCUT = 500
NBANDS = 176
GGA = PE
LHFCALC = True
HFSCREEN = 0.20787
PRECFOCK = Fast
```

```
       N       E                     dE             d eps       ncg     rms          rms(c)
DAV:   1    -0.285600016062E+03   -0.28560E+03   -0.53288E+00  4960   0.170E+01    0.436E+00
DAV:   2    -0.285646353469E+03   -0.46337E-01   -0.41059E-01  4720   0.393E+00    0.330E+00
DAV:   3    -0.285636699856E+03    0.96536E-02   -0.46970E-02  6048   0.121E+00    0.246E+00
DAV:   4    -0.285631003568E+03    0.56963E-02   -0.27815E-03  3344   0.388E-01    0.182E+00
DAV:   5    -0.285627978549E+03    0.30250E-02   -0.28454E-03  3328   0.330E-01    0.135E+00
DAV:   6    -0.285626317003E+03    0.16615E-02   -0.73035E-04  2048   0.268E-01    0.997E-01
DAV:   7    -0.285625433841E+03    0.88316E-03   -0.80594E-04  2304   0.267E-01    0.738E-01
DAV:   8    -0.285624978679E+03    0.45516E-03   -0.65212E-04  2016   0.249E-01    0.543E-01
DAV:   9    -0.285624754278E+03    0.22440E-03   -0.62783E-04  2016   0.238E-01
   1 F= -.28562475E+03 E0= -.28562475E+03  d E =-.413636E-11
```

These are its levels at every point that was run.

```
 k-point     1 :       0.0000    0.0000    0.0000
  band No.  band energies     occupation
    154      -4.2929      2.00000
    155      -4.1798      2.00000
    156       3.6653      0.00000
    157       3.9108      0.00000
 k-point     2 :       0.5000    0.0000    0.0000
  band No.  band energies     occupation
    154      -4.2919      2.00000
    155      -4.2019      2.00000
    156       3.7962      0.00000
    157       4.0100      0.00000
 k-point     3 :       0.0000    0.5000    0.0000
  band No.  band energies     occupation
    154      -4.2885      2.00000
    155      -4.1709      2.00000
    156       3.8021      0.00000
    157       4.0134      0.00000
 k-point     4 :       0.5000    0.5000    0.0000
  band No.  band energies     occupation
    154      -4.2979      2.00000
    155      -4.2242      2.00000
    156       3.8181      0.00000
    157       4.0646      0.00000
 k-point     5 :       0.0000    0.0000    0.5000
  band No.  band energies     occupation
    154      -4.2851      2.00000
    155      -4.1806      2.00000
    156       3.7109      0.00000
    157       4.0350      0.00000
 k-point     6 :       0.5000    0.0000    0.5000
  band No.  band energies     occupation
    154      -4.2898      2.00000
    155      -4.1968      2.00000
    156       3.8052      0.00000
    157       4.1129      0.00000
 k-point     7 :       0.0000    0.5000    0.5000
  band No.  band energies     occupation
    154      -4.2910      2.00000
    155      -4.1740      2.00000
    156       3.8006      0.00000
    157       4.0258      0.00000
 k-point     8 :       0.5000    0.5000    0.5000
  band No.  band energies     occupation
    154      -4.2928      2.00000
    155      -4.2272      2.00000
    156       3.8212      0.00000
    157       4.0468      0.00000
 k-point     9 :       0.0000    0.3333    0.0000
  band No.  band energies     occupation
    154      -4.2899      2.00000
    155      -4.1723      2.00000
    156       3.7733      0.00000
    157       3.9643      0.00000
```

The valence top lies at (0, 0.5, 0) and the conduction bottom at Γ, so the gap is 3.6653 − (-4.1709) = 7.836 eV. Among these points the least direct gap is 7.845 eV, at Γ. At the same settings the hybrid thus changes the gap by +1.754 eV. Those settings, with no rVV10, a lower cutoff and fewer points, take the gap from r²SCAN+rVV10's 6.074 to 6.082 eV, which no error bar here covers. Against the gap of the spectrum's own bands, HSE06's lies 7.8362 − 6.0737 = 1.7625 eV higher. Moving all their empty levels up by that puts their least direct gap at 6.081 + 1.762 = 7.84 eV.

For an error bar both were run again on a 2×2×1 mesh. First r²SCAN, then HSE06:

```
 k-point     3 :       0.0000    0.5000    0.0000
  band No.  band energies     occupation
    154      -3.1180      2.00000
    155      -3.0060      2.00000
    156       3.1694      0.00000
    157       3.4028      0.00000
 k-point     1 :       0.0000    0.0000    0.0000
  band No.  band energies     occupation
    154      -3.1214      2.00000
    155      -3.0144      2.00000
    156       3.0761      0.00000
    157       3.2836      0.00000
```

```
 k-point     3 :       0.0000    0.5000    0.0000
  band No.  band energies     occupation
    154      -4.2888      2.00000
    155      -4.1711      2.00000
    156       3.8024      0.00000
    157       4.0139      0.00000
 k-point     1 :       0.0000    0.0000    0.0000
  band No.  band energies     occupation
    154      -4.2931      2.00000
    155      -4.1801      2.00000
    156       3.6657      0.00000
    157       3.9113      0.00000
```

Here the gaps are 3.0761 − (-3.0060) = 6.082 eV and 3.6657 − (-4.1711) = 7.837 eV, so the hybrid's change is +1.755 eV. HSE06's gaps on the two meshes differ by |7.8362 − 7.8368| = 0.0006 eV.

Spin–orbit coupling was left out, since no p, d or f shell of arsenic or a heavier element makes up 5% of either band edge.

#### Which transitions are allowed

A transition's oscillator strength along an axis is f = ΔE |r|² / (ħ²/2m), with r the dipole between its two states, read from VASP's file WAVEDER. It is added up over degenerate levels, for one spin. ħ²/2m is 3.810 eV Å². Here and below, physical constants are CODATA's. V1 is the highest filled band and C1 the lowest empty one. Here a transition counts as allowed if f reaches 0.05 along some axis, as forbidden if it stays under 0.001, and as weak in between. These are the lowest at the points of the further run, among those from at most the 11 highest filled bands to at most the 7 lowest empty ones, with r²SCAN+rVV10's own energies.

At Γ:

| ΔE (eV) | From | To | r² along x, y, z (Å²) | f along x | f along y | f along z | Kind |
| --- | --- | --- | --- | --- | --- | --- | --- |
| 6.081 | V1 (F p 100%) | C1 (F p 36%, As s 29% and Sc d 24%) | 0.0000, 0.0010, 0.0006 | 0.0000 | 0.0015 | 0.0009 | weak |
| 6.188 | V2 (F p 100%) | C1 (F p 36%, As s 29% and Sc d 24%) | 0.0000, 0.0005, 0.0010 | 0.0001 | 0.0008 | 0.0017 | weak |
| 6.221 | V3 (F p 100%) | C1 (F p 36%, As s 29% and Sc d 24%) | 0.0006, 0.0003, 0.0004 | 0.0010 | 0.0005 | 0.0006 | weak |
| 6.253 | V4 (F p 100%) | C1 (F p 36%, As s 29% and Sc d 24%) | 0.0000, 0.0000, 0.0008 | 0.0000 | 0.0000 | 0.0013 | weak |
| 6.290 | V1 (F p 100%) | C2 (Sc d 39%, F p 29% and As s 21%) | 0.0000, 0.0017, 0.0005 | 0.0000 | 0.0027 | 0.0009 | weak |
| 6.297 | V5 (F p 100%) | C1 (F p 36%, As s 29% and Sc d 24%) | 0.0002, 0.0000, 0.0000 | 0.0003 | 0.0000 | 0.0001 | forbidden |
| 6.337 | V6 (F p 100%) | C1 (F p 36%, As s 29% and Sc d 24%) | 0.0003, 0.0012, 0.0002 | 0.0005 | 0.0019 | 0.0003 | weak |
| 6.356 | V7 (F p 100%) | C1 (F p 36%, As s 29% and Sc d 24%) | 0.0000, 0.0000, 0.0001 | 0.0001 | 0.0000 | 0.0001 | forbidden |
| 6.397 | V2 (F p 100%) | C2 (Sc d 39%, F p 29% and As s 21%) | 0.0000, 0.0000, 0.0018 | 0.0000 | 0.0000 | 0.0030 | weak |
| 6.430 | V3 (F p 100%) | C2 (Sc d 39%, F p 29% and As s 21%) | 0.0000, 0.0002, 0.0002 | 0.0000 | 0.0003 | 0.0003 | forbidden |
| 6.441 | V8 (F p 100%) | C1 (F p 36%, As s 29% and Sc d 24%) | 0.0001, 0.0000, 0.0005 | 0.0002 | 0.0000 | 0.0008 | forbidden |
| 6.462 | V4 (F p 100%) | C2 (Sc d 39%, F p 29% and As s 21%) | 0.0001, 0.0001, 0.0000 | 0.0002 | 0.0001 | 0.0001 | forbidden |

At (0, 0.333, 0):

| ΔE (eV) | From | To | r² along x, y, z (Å²) | f along x | f along y | f along z | Kind |
| --- | --- | --- | --- | --- | --- | --- | --- |
| 6.152 | V1 (F p 100%) | C1 (F p 35%, Sc d 30% and As s 26%) | 0.0006, 0.0001, 0.0004 | 0.0010 | 0.0001 | 0.0007 | weak |
| 6.264 | V2 (F p 100%) | C1 (F p 35%, Sc d 30% and As s 26%) | 0.0000, 0.0001, 0.0001 | 0.0001 | 0.0002 | 0.0002 | forbidden |
| 6.302 | V3 (F p 100%) | C1 (F p 35%, Sc d 30% and As s 26%) | 0.0001, 0.0002, 0.0010 | 0.0001 | 0.0003 | 0.0016 | weak |
| 6.347 | V4 (F p 100%) | C1 (F p 35%, Sc d 30% and As s 26%) | 0.0000, 0.0000, 0.0000 | 0.0000 | 0.0000 | 0.0001 | forbidden |
| 6.351 | V1 (F p 100%) | C2 (F p 33%, Sc d 32% and As s 24%) | 0.0001, 0.0008, 0.0005 | 0.0003 | 0.0013 | 0.0009 | weak |
| 6.375 | V5 (F p 100%) | C1 (F p 35%, Sc d 30% and As s 26%) | 0.0000, 0.0001, 0.0001 | 0.0000 | 0.0002 | 0.0001 | forbidden |
| 6.412 | V6 (F p 100%) | C1 (F p 35%, Sc d 30% and As s 26%) | 0.0000, 0.0001, 0.0004 | 0.0000 | 0.0002 | 0.0006 | forbidden |
| 6.427 | V7 (F p 100%) | C1 (F p 35%, Sc d 30% and As s 26%) | 0.0002, 0.0005, 0.0009 | 0.0004 | 0.0008 | 0.0014 | weak |
| 6.463 | V2 (F p 100%) | C2 (F p 33%, Sc d 32% and As s 24%) | 0.0000, 0.0000, 0.0017 | 0.0000 | 0.0000 | 0.0029 | weak |
| 6.501 | V3 (F p 100%) | C2 (F p 33%, Sc d 32% and As s 24%) | 0.0001, 0.0001, 0.0001 | 0.0002 | 0.0002 | 0.0001 | forbidden |
| 6.524 | V1 (F p 100%) | C3 (Sc d 60%, F p 21% and As s 13%) | 0.0005, 0.0004, 0.0006 | 0.0008 | 0.0006 | 0.0010 | weak |
| 6.524 | V8 (F p 100%) | C1 (F p 35%, Sc d 30% and As s 26%) | 0.0005, 0.0000, 0.0001 | 0.0009 | 0.0000 | 0.0001 | forbidden |

The lowest transition, at Γ, goes from F p 100% to F p 36%, As s 29% and Sc d 24%. It is weak, with f = 0.002 along y. None of the transitions listed is allowed.

#### The spectrum

These are rows of VASP's imaginary part, every 0.1 eV and then every 0.5, on the 4×3×3 mesh, from just under the gap, before any shift.

```
  frequency dependent IMAGINARY DIELECTRIC FUNCTION (independent particle, no local field effects) density-density
     E(ev)      X         Y         Z        XY        YZ        ZX
    5.800000    0.000000    0.000000    0.000000    0.000000    0.000000    0.000000
    5.900000    0.000000    0.000000    0.000000    0.000000    0.000000    0.000000
    6.000000    0.000000    0.000000    0.000000    0.000000    0.000000    0.000000
    6.100000    0.000285    0.000623    0.000668    0.000036    0.000509    0.000253
    6.200000    0.003726    0.003341    0.007601   -0.000012    0.002769    0.002321
    6.300000    0.003075    0.010609    0.014260   -0.002345    0.007219   -0.002486
    6.400000    0.013221    0.030960    0.026138   -0.001369    0.020669   -0.000876
    6.500000    0.012259    0.015221    0.028073    0.000542   -0.000322   -0.002666
    6.600000    0.032762    0.048528    0.037036   -0.000703    0.002717    0.001371
    6.700000    0.226901    0.341623    0.208375   -0.155380   -0.115329    0.082046
    6.800000    0.470779    0.268661    0.385753   -0.049143    0.010225   -0.027353
    6.900000    0.343839    0.295374    0.638035    0.005718    0.062186    0.073019
    7.000000    0.375460    0.432019    0.871071    0.006306   -0.030538   -0.020499
    7.100000    0.789195    0.620571    0.749042    0.082417    0.162915    0.053827
    7.200000    1.584579    1.158440    1.059174    0.329289    0.076078   -0.192569
    7.300000    0.830283    1.290079    1.065249   -0.009825    0.190894   -0.074754
    7.400000    1.454262    1.619581    1.087764    0.114032    0.097562   -0.299547
    7.500000    1.032612    1.341419    0.892112   -0.048584    0.173591   -0.154096
    7.600000    0.873078    1.018661    0.787284   -0.114447    0.075953   -0.067195
    7.700000    1.175966    1.348431    1.034309   -0.081084    0.040541   -0.097512
    7.800000    1.056680    1.420928    0.883049   -0.238684    0.126737   -0.001864
    7.900000    1.451289    1.613998    1.320730    0.056672    0.142263   -0.117829
    8.000000    1.335042    1.360506    1.077220   -0.175319    0.100321   -0.006180
    8.100000    1.427286    1.157119    1.049091   -0.014909    0.189153   -0.140571
    8.200000    1.385664    0.912708    1.078132   -0.078724    0.144456   -0.071018
    8.300000    0.883077    0.858121    0.807776   -0.077816    0.063251    0.000728
    8.400000    0.742716    0.959858    0.869367   -0.020653    0.051929   -0.024046
    8.500000    0.805347    0.961880    0.758880   -0.010769   -0.033797    0.032066
    8.600000    0.806434    0.877210    0.801098   -0.041316   -0.074180    0.155540
    8.700000    0.876793    0.785245    0.867625   -0.040386   -0.163053    0.226569
    8.800000    0.747624    0.814281    0.766984   -0.027664   -0.070767    0.024618
    8.900000    0.774434    0.717420    0.643395   -0.027540    0.043205    0.086952
    9.000000    0.884118    0.908880    0.679585   -0.137466    0.018555   -0.026259
    9.100000    0.726208    1.030986    0.697162   -0.109565   -0.086625    0.017859
    9.200000    0.968294    0.946036    0.812520   -0.092468   -0.064436    0.010586
    9.300000    0.866430    0.866901    0.627360   -0.177191   -0.001332    0.034286
    9.400000    0.850758    1.106620    0.698530   -0.292778   -0.080564    0.050233
    9.500000    1.038678    1.122568    0.722149   -0.172668   -0.026470    0.035420
    9.600000    0.728483    0.887268    0.627641   -0.077605    0.013718    0.017589
    9.700000    0.781992    0.941205    0.486408   -0.048680   -0.025338   -0.015640
    9.800000    0.870459    0.835018    0.566132   -0.118217   -0.056779   -0.000066
    9.900000    1.179652    1.181854    0.723107   -0.172025   -0.008118    0.112535
   10.000000    0.874295    1.115247    0.581783   -0.109756    0.044044   -0.046062
   10.100000    0.804833    0.940551    0.521920   -0.054685   -0.030363   -0.002165
   10.200000    0.723692    0.726091    0.460144   -0.008470   -0.041375    0.037111
   10.300000    0.973852    0.873365    0.576781   -0.013464   -0.020844   -0.021345
   10.400000    0.808755    0.756493    0.512674    0.090903   -0.025410   -0.077421
   10.500000    0.975021    0.773762    0.569628    0.094110   -0.032844    0.067991
   10.600000    0.889332    1.073164    1.102215   -0.013208    0.046115    0.027795
   10.700000    0.794081    1.485818    1.235700   -0.115311   -0.078075    0.047588
   10.800000    2.278928    5.423808    2.245914   -1.220160   -0.910967    0.272260
   10.900000    1.384050    2.174434    7.638053   -0.564735   -2.076929    1.589070
   11.000000    1.098159    0.722684    2.104296    0.006995   -0.040245    0.074526
   11.100000    1.495868    0.911151    1.177086   -0.078078   -0.130712   -0.017485
   11.200000    1.549533    1.323015    2.138320    0.230949    0.172292    0.189963
   11.300000    1.135812    1.732642    2.063212   -0.014709   -0.009886   -0.057811
   11.400000    1.349148    1.483653    1.375797    0.568289   -0.019884   -0.094729
   11.500000    1.155616    0.829463    1.550557   -0.052980    0.118534   -0.014365
   11.600000    1.372839    1.166502    0.988612   -0.185367    0.163350   -0.168811
   11.700000    3.488726    1.616160    0.967631    1.000728    0.069842   -0.226688
   11.800000    1.525533    2.769378    1.382946   -0.822045    0.805582   -0.375775
   11.900000    0.871887    1.050686    1.079584    0.093409    0.019822    0.131374
   12.000000    0.962788    1.660515    0.959354    0.423896    0.265787    0.055494
   12.100000    1.156103    1.126730    0.946314    0.046983    0.053794   -0.088958
   12.200000    1.069945    0.907779    0.865081   -0.131719    0.033629   -0.027546
   12.300000    1.058060    0.850209    0.737391    0.037702   -0.028239    0.019344
   12.400000    1.040303    0.978048    0.774956   -0.116119   -0.039154    0.012314
   12.500000    1.000662    0.990812    0.785580    0.019395   -0.014378    0.023655
   12.600000    0.977357    1.011323    0.817118    0.011892    0.017565   -0.017895
   12.700000    0.987694    1.194406    0.911243   -0.073541    0.047446    0.035032
   12.800000    1.032524    1.250008    1.063063   -0.003991   -0.032501    0.081820
   12.900000    1.024797    0.979163    1.124798    0.024109   -0.064166    0.038958
   13.000000    1.066120    0.962909    0.879038    0.068870    0.007540   -0.003310
   13.100000    1.098836    1.201927    0.967644    0.028110   -0.063003   -0.017471
   13.200000    0.964608    1.006462    1.004660    0.028638   -0.046914   -0.046411
   13.300000    0.942236    1.167864    0.946705    0.120765    0.069984    0.013239
   13.400000    1.159687    1.133098    1.091995    0.063417    0.048056   -0.029469
   13.500000    1.273137    0.988817    1.225630   -0.003007    0.002570   -0.081659
   13.600000    1.294228    1.084484    1.151170    0.032251    0.102330   -0.071368
   13.700000    1.154602    1.131818    1.417892    0.057654   -0.000663   -0.022195
   13.800000    1.266279    1.066249    1.268722    0.074034    0.070193   -0.037023
   13.900000    1.263171    1.045501    1.193067    0.140252    0.030605   -0.041972
   14.000000    1.258862    1.072133    1.404045    0.093786    0.011022   -0.031801
   14.100000    1.408775    1.174103    1.316088    0.209236   -0.012917    0.044219
   14.200000    1.343989    1.292455    1.276350    0.064300    0.093516   -0.056278
   14.300000    1.351750    1.265765    1.209092    0.064515    0.056933   -0.014254
   14.400000    1.356983    1.243482    1.171099    0.041846    0.034001   -0.079434
   14.500000    1.479576    1.314722    1.393302    0.053104    0.059760   -0.013882
   14.600000    1.558671    1.340253    1.403290    0.213271    0.084437   -0.088489
   14.700000    1.284127    1.312185    1.171360    0.052792    0.047810   -0.069716
   14.800000    1.250517    1.303241    1.212300    0.039401    0.030555   -0.054485
   14.900000    1.414125    1.304508    1.198181    0.011545   -0.068050   -0.036961
   15.000000    1.307987    1.255685    1.138891    0.017340    0.021212   -0.044980
   15.100000    1.223614    1.245259    1.342625    0.075489    0.018653   -0.071298
   15.200000    1.465275    1.168307    1.393455    0.048609    0.085243   -0.053359
   15.300000    1.272381    1.162188    1.364027   -0.026384    0.052121   -0.082801
   15.400000    1.175631    1.249192    1.336237   -0.042445    0.022273   -0.122009
   15.500000    1.072320    1.263105    1.218294   -0.041214    0.013579   -0.084832
   15.600000    1.193755    1.315404    1.259627   -0.016007   -0.011679   -0.039244
   15.700000    1.123168    1.429606    1.369792   -0.053259   -0.043599    0.073941
   15.800000    1.111135    1.236193    1.348891   -0.010564   -0.006500    0.059875
   15.900000    1.104839    1.223035    1.213403   -0.041099    0.020813    0.044264
   16.000000    0.993678    1.099239    1.228975   -0.000638    0.018454    0.075957
   16.500000    0.850773    0.904874    0.884780    0.001613    0.051705    0.022205
   17.000000    0.736576    0.761746    0.767501    0.027110   -0.036619    0.058040
   17.500000    0.761792    0.809007    0.833664   -0.007085   -0.019879    0.029130
   18.000000    0.736324    0.705187    0.807945    0.036490    0.000216   -0.023459
   18.500000    0.852249    0.795852    0.815184    0.007091   -0.024671   -0.042546
   19.000000    0.891485    0.828978    0.791559    0.007193    0.031701   -0.013755
   19.500000    0.913886    0.903201    0.901658   -0.018813    0.065208   -0.052883
   20.000000    0.909764    0.977489    0.950544   -0.042234   -0.014128    0.007703
   20.500000    0.995107    1.069228    0.945050    0.003327    0.037165    0.019322
   21.000000    1.018189    0.989517    0.970072    0.027943   -0.007712    0.016122
   21.500000    1.139724    1.095884    0.930150    0.002793   -0.031733   -0.014728
   22.000000    1.069079    1.032519    0.993447    0.014042   -0.018297    0.004891
   22.500000    0.864989    1.030469    0.994867    0.035421   -0.035768    0.014570
   23.000000    0.945969    0.966076    0.992073    0.057972   -0.004556    0.008656
```

Every transition under 30 eV was moved up by the 1.762 eV that brings the gap to HSE06's, with its dipole kept, and ε₁ was found again. That takes the mean static permittivity from 1.98 to 1.87, with principal values from 1.85 to 1.89.

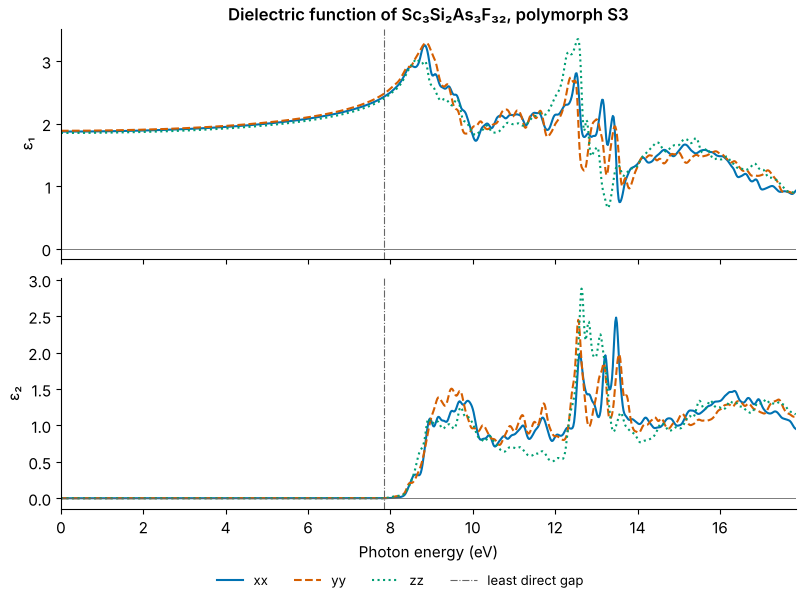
The real (top) and imaginary (bottom) diagonal parts of the dielectric tensor from independent transitions in r²SCAN+rVV10, moved up by 1.76 eV to HSE06's gap, smoothed by 0.05 eV.

The table gives the tensor that results, in the axes above, each value as a mean over 0.02 eV. The complex index is n + ik = √ε, the absorption coefficient is α = 4πk/λ, and the reflectance face on is |(√ε − 1)/(√ε + 1)|². In the table n, k and α are those of the mean of the tensor's diagonal, and R is the mean over its three principal polarisations.

| Energy (eV) | ε₁ xx | ε₁ yy | ε₁ zz | ε₁ xy | ε₁ xz | ε₁ yz | ε₂ xx | ε₂ yy | ε₂ zz | ε₂ xy | ε₂ xz | ε₂ yz | n | k | α (1/µm) | R (%) |
| --- | --- | --- | --- | --- | --- | --- | --- | --- | --- | --- | --- | --- | --- | --- | --- | --- |
| 0.0 | 1.87 | 1.89 | 1.85 | -0.01 | 0.00 | 0.01 | 0.00 | 0.00 | 0.00 | 0.00 | 0.00 | 0.00 | 1.367 | 0.000 | 0.00 | 2.4 |
| 0.5 | 1.87 | 1.89 | 1.85 | -0.01 | 0.00 | 0.01 | 0.00 | 0.00 | 0.00 | 0.00 | 0.00 | 0.00 | 1.368 | 0.000 | 0.00 | 2.4 |
| 1.0 | 1.88 | 1.89 | 1.85 | -0.01 | 0.00 | 0.01 | 0.00 | 0.00 | 0.00 | 0.00 | 0.00 | 0.00 | 1.369 | 0.000 | 0.00 | 2.4 |
| 1.5 | 1.88 | 1.90 | 1.86 | -0.01 | 0.00 | 0.01 | 0.00 | 0.00 | 0.00 | 0.00 | 0.00 | 0.00 | 1.371 | 0.000 | 0.00 | 2.4 |
| 2.0 | 1.89 | 1.90 | 1.87 | -0.01 | 0.00 | 0.01 | 0.00 | 0.00 | 0.00 | 0.00 | 0.00 | 0.00 | 1.374 | 0.000 | 0.00 | 2.5 |
| 2.5 | 1.90 | 1.91 | 1.88 | -0.01 | 0.00 | 0.01 | 0.00 | 0.00 | 0.00 | 0.00 | 0.00 | 0.00 | 1.377 | 0.000 | 0.00 | 2.5 |
| 3.0 | 1.91 | 1.93 | 1.89 | -0.01 | 0.00 | 0.01 | 0.00 | 0.00 | 0.00 | 0.00 | 0.00 | 0.00 | 1.382 | 0.000 | 0.00 | 2.6 |
| 3.5 | 1.93 | 1.94 | 1.90 | -0.01 | 0.00 | 0.01 | 0.00 | 0.00 | 0.00 | 0.00 | 0.00 | 0.00 | 1.388 | 0.000 | 0.00 | 2.6 |
| 4.0 | 1.95 | 1.96 | 1.92 | -0.01 | 0.00 | 0.01 | 0.00 | 0.00 | 0.00 | 0.00 | 0.00 | 0.00 | 1.394 | 0.000 | 0.00 | 2.7 |
| 4.5 | 1.97 | 1.99 | 1.94 | -0.01 | 0.00 | 0.01 | 0.00 | 0.00 | 0.00 | 0.00 | 0.00 | 0.00 | 1.403 | 0.000 | 0.00 | 2.8 |
| 5.0 | 2.00 | 2.02 | 1.97 | -0.02 | 0.00 | 0.01 | 0.00 | 0.00 | 0.00 | 0.00 | 0.00 | 0.00 | 1.413 | 0.000 | 0.00 | 2.9 |
| 5.5 | 2.03 | 2.06 | 2.01 | -0.02 | 0.00 | 0.02 | 0.00 | 0.00 | 0.00 | 0.00 | 0.00 | 0.00 | 1.426 | 0.000 | 0.00 | 3.1 |
| 6.0 | 2.08 | 2.10 | 2.05 | -0.02 | 0.00 | 0.02 | 0.00 | 0.00 | 0.00 | 0.00 | 0.00 | 0.00 | 1.441 | 0.000 | 0.00 | 3.3 |
| 6.5 | 2.14 | 2.16 | 2.10 | -0.02 | 0.00 | 0.02 | 0.00 | 0.00 | 0.00 | 0.00 | 0.00 | 0.00 | 1.461 | 0.000 | 0.00 | 3.5 |
| 6.9 | 2.19 | 2.22 | 2.16 | -0.02 | -0.01 | 0.02 | 0.00 | 0.00 | 0.00 | 0.00 | 0.00 | 0.00 | 1.480 | 0.000 | 0.00 | 3.8 |
| 7.0 | 2.21 | 2.24 | 2.18 | -0.02 | -0.01 | 0.02 | 0.00 | 0.00 | 0.00 | 0.00 | 0.00 | 0.00 | 1.486 | 0.000 | 0.00 | 3.8 |
| 7.1 | 2.23 | 2.26 | 2.19 | -0.02 | -0.01 | 0.02 | 0.00 | 0.00 | 0.00 | 0.00 | 0.00 | 0.00 | 1.492 | 0.000 | 0.00 | 3.9 |
| 7.2 | 2.25 | 2.28 | 2.21 | -0.02 | -0.01 | 0.03 | 0.00 | 0.00 | 0.00 | 0.00 | 0.00 | 0.00 | 1.499 | 0.000 | 0.00 | 4.0 |
| 7.3 | 2.27 | 2.30 | 2.23 | -0.02 | -0.01 | 0.03 | 0.00 | 0.00 | 0.00 | 0.00 | 0.00 | 0.00 | 1.506 | 0.000 | 0.00 | 4.1 |
| 7.4 | 2.29 | 2.33 | 2.26 | -0.02 | -0.01 | 0.03 | 0.00 | 0.00 | 0.00 | 0.00 | 0.00 | 0.00 | 1.514 | 0.000 | 0.00 | 4.2 |
| 7.5 | 2.32 | 2.36 | 2.28 | -0.03 | -0.01 | 0.03 | 0.00 | 0.00 | 0.00 | 0.00 | 0.00 | 0.00 | 1.523 | 0.000 | 0.00 | 4.3 |
| 7.6 | 2.34 | 2.39 | 2.31 | -0.03 | -0.01 | 0.03 | 0.00 | 0.00 | 0.00 | 0.00 | 0.00 | 0.00 | 1.532 | 0.000 | 0.00 | 4.4 |
| 7.7 | 2.38 | 2.42 | 2.34 | -0.03 | -0.01 | 0.03 | 0.00 | 0.00 | 0.00 | 0.00 | 0.00 | 0.00 | 1.543 | 0.000 | 0.00 | 4.6 |
| 7.8 | 2.41 | 2.46 | 2.38 | -0.03 | -0.01 | 0.04 | 0.00 | 0.00 | 0.00 | 0.00 | 0.00 | 0.00 | 1.555 | 0.000 | 0.00 | 4.7 |
| 7.9 | 2.45 | 2.50 | 2.43 | -0.03 | -0.01 | 0.04 | 0.00 | 0.00 | 0.00 | 0.00 | 0.00 | 0.00 | 1.569 | 0.001 | 0.09 | 4.9 |
| 8.0 | 2.50 | 2.56 | 2.48 | -0.03 | -0.01 | 0.04 | 0.00 | 0.01 | 0.01 | 0.00 | 0.00 | 0.00 | 1.585 | 0.001 | 0.11 | 5.1 |
| 8.1 | 2.56 | 2.62 | 2.53 | -0.03 | -0.01 | 0.05 | 0.01 | 0.02 | 0.03 | 0.00 | -0.01 | 0.02 | 1.602 | 0.006 | 0.53 | 5.4 |
| 8.2 | 2.62 | 2.66 | 2.58 | -0.03 | -0.01 | 0.03 | 0.01 | 0.03 | 0.04 | 0.00 | 0.00 | 0.03 | 1.619 | 0.009 | 0.76 | 5.6 |
| 8.3 | 2.71 | 2.79 | 2.68 | -0.04 | 0.00 | 0.05 | 0.03 | 0.06 | 0.06 | 0.00 | 0.00 | 0.02 | 1.651 | 0.015 | 1.24 | 6.0 |
| 8.4 | 2.88 | 2.96 | 2.83 | -0.08 | 0.02 | 0.04 | 0.07 | 0.10 | 0.10 | -0.01 | 0.00 | -0.01 | 1.700 | 0.026 | 2.25 | 6.7 |
| 8.5 | 2.92 | 2.83 | 2.94 | 0.05 | -0.06 | 0.11 | 0.16 | 0.11 | 0.20 | -0.05 | 0.05 | -0.01 | 1.703 | 0.047 | 4.01 | 6.8 |
| 8.6 | 2.82 | 3.04 | 3.00 | 0.03 | -0.03 | 0.12 | 0.27 | 0.23 | 0.28 | 0.05 | -0.08 | 0.03 | 1.719 | 0.075 | 6.57 | 7.1 |
| 8.7 | 2.88 | 3.15 | 2.87 | -0.03 | -0.05 | 0.03 | 0.26 | 0.39 | 0.61 | -0.01 | 0.08 | -0.03 | 1.726 | 0.122 | 10.74 | 7.3 |
| 8.8 | 3.29 | 3.32 | 2.83 | 0.03 | -0.06 | 0.17 | 0.51 | 0.59 | 0.67 | 0.00 | 0.02 | 0.05 | 1.782 | 0.166 | 14.78 | 8.2 |
| 8.9 | 3.15 | 3.34 | 2.90 | 0.02 | -0.15 | -0.04 | 1.05 | 0.89 | 1.40 | 0.19 | 0.02 | 0.19 | 1.796 | 0.310 | 28.01 | 9.3 |
| 9.0 | 2.59 | 3.14 | 2.67 | -0.23 | -0.09 | 0.10 | 0.98 | 1.14 | 1.02 | 0.28 | -0.05 | 0.13 | 1.701 | 0.307 | 27.99 | 8.0 |
| 9.1 | 2.85 | 3.00 | 2.43 | -0.20 | -0.11 | 0.14 | 1.08 | 1.16 | 1.11 | -0.10 | -0.21 | 0.15 | 1.694 | 0.330 | 30.41 | 8.0 |
| 9.2 | 2.52 | 2.63 | 2.32 | -0.21 | 0.05 | 0.06 | 1.17 | 1.35 | 1.15 | -0.07 | -0.16 | 0.35 | 1.622 | 0.377 | 35.12 | 7.6 |
| 9.3 | 2.60 | 2.57 | 2.42 | -0.18 | 0.08 | -0.02 | 1.11 | 1.28 | 0.93 | -0.13 | -0.17 | 0.15 | 1.627 | 0.341 | 32.14 | 7.3 |
| 9.4 | 2.66 | 2.69 | 2.33 | -0.10 | 0.13 | -0.07 | 1.04 | 1.44 | 1.04 | -0.22 | -0.08 | 0.09 | 1.639 | 0.358 | 34.09 | 7.6 |
| 9.5 | 2.40 | 2.29 | 2.17 | -0.07 | 0.12 | 0.04 | 1.27 | 1.57 | 0.98 | -0.11 | 0.03 | 0.14 | 1.565 | 0.406 | 39.12 | 7.2 |
| 9.6 | 2.53 | 2.20 | 2.42 | 0.19 | 0.09 | 0.03 | 1.25 | 1.35 | 1.01 | -0.08 | 0.01 | 0.19 | 1.589 | 0.379 | 36.83 | 7.3 |
| 9.7 | 2.16 | 1.99 | 2.22 | -0.08 | 0.10 | -0.10 | 1.32 | 1.53 | 1.34 | -0.03 | 0.02 | 0.16 | 1.528 | 0.458 | 44.98 | 7.5 |
| 9.8 | 2.23 | 1.78 | 2.05 | 0.03 | 0.00 | -0.09 | 1.22 | 1.21 | 1.17 | -0.07 | -0.02 | 0.05 | 1.478 | 0.405 | 40.20 | 6.3 |
| 9.9 | 2.01 | 1.77 | 1.99 | -0.05 | 0.07 | -0.09 | 1.38 | 1.18 | 1.22 | -0.05 | -0.21 | 0.12 | 1.453 | 0.433 | 43.49 | 6.4 |
| 10.0 | 1.82 | 2.03 | 1.93 | -0.10 | 0.13 | -0.17 | 1.29 | 0.92 | 1.03 | -0.04 | -0.12 | 0.05 | 1.438 | 0.376 | 38.09 | 5.6 |
| 10.1 | 1.68 | 1.87 | 1.81 | -0.06 | 0.13 | -0.16 | 1.00 | 1.00 | 0.86 | -0.01 | -0.02 | 0.02 | 1.381 | 0.346 | 35.37 | 4.6 |
| 10.2 | 1.96 | 2.13 | 1.90 | -0.05 | 0.19 | -0.19 | 0.81 | 1.03 | 0.88 | -0.03 | -0.02 | 0.02 | 1.447 | 0.313 | 32.35 | 4.9 |
| 10.3 | 1.91 | 1.89 | 1.95 | -0.04 | 0.16 | -0.17 | 0.73 | 0.94 | 0.66 | -0.01 | 0.07 | 0.00 | 1.411 | 0.275 | 28.75 | 4.2 |
| 10.4 | 1.98 | 1.88 | 1.92 | -0.09 | 0.14 | -0.17 | 0.97 | 0.88 | 0.97 | -0.12 | 0.36 | -0.14 | 1.428 | 0.331 | 34.84 | 4.9 |
| 10.5 | 1.94 | 2.04 | 1.86 | -0.05 | -0.11 | 0.01 | 0.68 | 0.87 | 0.76 | -0.10 | 0.14 | -0.13 | 1.423 | 0.271 | 28.85 | 4.3 |
| 10.6 | 2.14 | 1.97 | 1.85 | -0.08 | -0.02 | 0.05 | 0.76 | 0.78 | 0.74 | -0.07 | 0.05 | 0.02 | 1.436 | 0.265 | 28.44 | 4.3 |
| 10.7 | 2.13 | 2.19 | 1.89 | -0.08 | -0.02 | -0.08 | 0.79 | 0.73 | 0.66 | -0.08 | 0.04 | -0.07 | 1.461 | 0.248 | 26.86 | 4.5 |
| 10.8 | 1.98 | 2.19 | 1.99 | -0.05 | 0.03 | -0.09 | 0.82 | 0.80 | 0.60 | -0.08 | 0.07 | -0.03 | 1.457 | 0.253 | 27.73 | 4.5 |
| 10.9 | 2.14 | 2.11 | 1.94 | -0.04 | -0.02 | -0.02 | 0.87 | 1.04 | 0.71 | -0.09 | 0.10 | -0.08 | 1.468 | 0.297 | 32.83 | 5.0 |
| 11.0 | 2.12 | 2.11 | 2.00 | -0.12 | -0.06 | -0.01 | 0.83 | 0.90 | 0.69 | -0.11 | -0.03 | 0.02 | 1.467 | 0.275 | 30.65 | 4.8 |
| 11.1 | 2.15 | 2.20 | 2.02 | -0.09 | -0.03 | -0.05 | 0.95 | 1.13 | 0.67 | -0.28 | -0.01 | -0.07 | 1.489 | 0.307 | 34.59 | 5.4 |
| 11.2 | 2.19 | 2.21 | 1.92 | -0.06 | -0.07 | 0.03 | 1.01 | 1.14 | 0.72 | -0.31 | -0.03 | -0.06 | 1.487 | 0.322 | 36.56 | 5.5 |
| 11.3 | 1.87 | 1.84 | 1.96 | 0.20 | 0.00 | -0.02 | 0.90 | 0.86 | 0.65 | -0.12 | 0.05 | 0.01 | 1.405 | 0.286 | 32.73 | 4.3 |
| 11.4 | 2.13 | 2.14 | 2.06 | 0.11 | -0.04 | -0.05 | 0.84 | 0.93 | 0.60 | -0.08 | 0.00 | 0.03 | 1.477 | 0.267 | 30.89 | 4.9 |
| 11.5 | 2.25 | 2.11 | 2.20 | 0.04 | 0.01 | -0.05 | 0.95 | 1.29 | 0.67 | -0.11 | -0.02 | -0.12 | 1.513 | 0.320 | 37.32 | 5.8 |
| 11.6 | 2.18 | 2.21 | 2.18 | 0.07 | 0.08 | 0.07 | 0.94 | 0.91 | 0.55 | -0.11 | 0.01 | 0.06 | 1.504 | 0.266 | 31.29 | 5.2 |
| 11.7 | 2.04 | 2.21 | 2.13 | 0.13 | -0.02 | -0.06 | 1.09 | 1.34 | 0.65 | -0.14 | 0.05 | 0.01 | 1.499 | 0.343 | 40.69 | 5.9 |
| 11.8 | 1.86 | 1.65 | 2.12 | 0.19 | 0.01 | -0.06 | 0.96 | 1.09 | 0.58 | 0.02 | -0.01 | 0.00 | 1.405 | 0.313 | 37.38 | 4.7 |
| 11.9 | 1.92 | 1.84 | 2.28 | 0.12 | 0.03 | -0.07 | 0.73 | 1.01 | 0.51 | -0.04 | 0.02 | -0.07 | 1.442 | 0.260 | 31.34 | 4.5 |
| 12.0 | 2.17 | 2.06 | 2.50 | 0.10 | -0.02 | -0.03 | 0.92 | 0.88 | 0.48 | 0.05 | 0.01 | -0.06 | 1.519 | 0.251 | 30.55 | 5.3 |
| 12.1 | 2.11 | 2.09 | 2.51 | 0.10 | 0.00 | -0.01 | 0.80 | 0.78 | 0.52 | -0.03 | -0.05 | 0.05 | 1.513 | 0.231 | 28.31 | 5.1 |
| 12.2 | 2.25 | 2.26 | 2.75 | 0.04 | 0.11 | -0.03 | 0.85 | 0.74 | 0.48 | 0.04 | -0.01 | -0.02 | 1.571 | 0.220 | 27.21 | 5.7 |
| 12.3 | 2.21 | 2.55 | 3.22 | -0.11 | 0.04 | -0.01 | 1.01 | 0.78 | 0.74 | 0.10 | 0.00 | -0.02 | 1.651 | 0.256 | 31.89 | 7.0 |
| 12.4 | 2.39 | 2.95 | 3.15 | -0.25 | 0.15 | -0.22 | 0.96 | 1.49 | 1.34 | -0.06 | 0.08 | -0.07 | 1.721 | 0.367 | 46.10 | 8.6 |
| 12.5 | 3.02 | 2.91 | 3.30 | -0.41 | 0.16 | -0.36 | 1.02 | 1.02 | 1.43 | -0.12 | 0.05 | 0.06 | 1.784 | 0.324 | 41.08 | 9.1 |
| 12.6 | 2.23 | 0.79 | 3.60 | 0.24 | 0.29 | -0.21 | 2.36 | 1.56 | 1.95 | -0.61 | 0.25 | -0.34 | 1.606 | 0.609 | 77.82 | 11.2 |
| 12.7 | 2.05 | 0.98 | 1.21 | 0.38 | -0.45 | 0.68 | 1.63 | 1.51 | 1.12 | -0.35 | 0.01 | -0.12 | 1.308 | 0.543 | 69.83 | 9.4 |
| 12.8 | 2.17 | 1.72 | 2.18 | 0.27 | -0.13 | 0.22 | 1.28 | 0.91 | 3.01 | -0.03 | 0.23 | -0.19 | 1.531 | 0.566 | 73.37 | 9.0 |
| 12.9 | 1.87 | 2.30 | 1.67 | 0.52 | -0.02 | 0.52 | 1.02 | 0.98 | 1.79 | 0.02 | 0.07 | -0.18 | 1.461 | 0.433 | 56.59 | 7.2 |
| 13.0 | 1.60 | 2.10 | 1.43 | 0.20 | -0.40 | 0.24 | 1.09 | 1.07 | 1.88 | 0.10 | -0.12 | 0.03 | 1.394 | 0.482 | 63.46 | 6.8 |
| 13.1 | 2.08 | 1.70 | 1.02 | 0.45 | -0.29 | 0.17 | 1.12 | 1.81 | 2.67 | -0.14 | -0.25 | 0.61 | 1.425 | 0.655 | 86.93 | 10.5 |
| 13.2 | 2.88 | 1.56 | 1.25 | 0.26 | -0.53 | 0.03 | 2.58 | 2.73 | 2.07 | 0.91 | -0.41 | -0.07 | 1.582 | 0.777 | 104.02 | 13.0 |
| 13.3 | 2.05 | 1.64 | 0.62 | -0.14 | -0.06 | 0.17 | 1.09 | 0.80 | 1.12 | -0.11 | -0.01 | 0.11 | 1.263 | 0.397 | 53.55 | 5.7 |
| 13.4 | 2.25 | 1.82 | 1.01 | 0.51 | -0.03 | 0.15 | 1.28 | 0.95 | 0.80 | 0.00 | -0.09 | 0.10 | 1.354 | 0.373 | 50.72 | 5.2 |
| 13.5 | 0.25 | 1.77 | 1.26 | -0.81 | -0.03 | 0.29 | 3.53 | 2.10 | 1.16 | 1.28 | -0.14 | 0.04 | 1.343 | 0.843 | 115.32 | 13.9 |
| 13.6 | 0.59 | 0.48 | 1.14 | 0.26 | 0.32 | -0.24 | 1.93 | 2.24 | 1.34 | -0.83 | -0.55 | 0.67 | 1.167 | 0.789 | 108.71 | 12.0 |
| 13.7 | 1.25 | 1.44 | 1.19 | 0.31 | 0.08 | -0.01 | 1.27 | 1.31 | 0.87 | 0.36 | -0.01 | 0.14 | 1.230 | 0.468 | 64.93 | 5.3 |
| 13.8 | 1.32 | 0.94 | 1.24 | -0.26 | 0.00 | -0.22 | 1.06 | 1.03 | 0.96 | -0.05 | -0.01 | 0.16 | 1.165 | 0.435 | 60.91 | 4.9 |
| 13.9 | 1.23 | 1.07 | 1.30 | -0.22 | 0.06 | -0.10 | 0.97 | 0.77 | 0.86 | -0.01 | -0.03 | 0.02 | 1.159 | 0.375 | 52.87 | 3.6 |
| 14.0 | 1.34 | 1.20 | 1.29 | 0.07 | 0.06 | -0.11 | 0.99 | 0.85 | 0.79 | -0.04 | -0.01 | 0.01 | 1.189 | 0.369 | 52.31 | 3.5 |
| 14.1 | 1.48 | 1.51 | 1.50 | -0.06 | 0.02 | -0.06 | 1.00 | 0.99 | 0.75 | -0.02 | 0.02 | -0.04 | 1.275 | 0.358 | 51.16 | 3.9 |
| 14.2 | 1.44 | 1.38 | 1.52 | 0.13 | 0.02 | -0.05 | 1.15 | 1.05 | 0.80 | -0.11 | 0.01 | 0.00 | 1.265 | 0.395 | 56.87 | 4.4 |
| 14.3 | 1.44 | 1.53 | 1.59 | 0.08 | 0.00 | -0.01 | 0.98 | 1.11 | 0.83 | -0.01 | 0.01 | -0.02 | 1.289 | 0.377 | 54.60 | 4.2 |
| 14.4 | 1.45 | 1.59 | 1.69 | 0.03 | 0.02 | -0.01 | 0.90 | 1.05 | 0.82 | 0.03 | 0.02 | 0.05 | 1.304 | 0.354 | 51.67 | 4.1 |
| 14.5 | 1.48 | 1.39 | 1.77 | 0.09 | 0.02 | -0.12 | 1.02 | 0.87 | 0.94 | -0.01 | 0.06 | -0.05 | 1.296 | 0.363 | 53.33 | 4.1 |
| 14.6 | 1.58 | 1.28 | 1.57 | 0.06 | -0.05 | -0.02 | 0.97 | 1.16 | 0.99 | -0.06 | 0.00 | 0.01 | 1.282 | 0.405 | 60.00 | 4.7 |
| 14.7 | 1.59 | 1.38 | 1.49 | 0.09 | -0.07 | 0.03 | 1.12 | 1.00 | 0.95 | 0.05 | -0.02 | 0.00 | 1.283 | 0.399 | 59.42 | 4.5 |
| 14.8 | 1.54 | 1.50 | 1.65 | 0.07 | -0.06 | -0.02 | 1.12 | 0.95 | 0.94 | 0.05 | -0.04 | -0.02 | 1.308 | 0.383 | 57.52 | 4.4 |
| 14.9 | 1.48 | 1.44 | 1.71 | 0.06 | -0.01 | 0.02 | 1.01 | 1.00 | 0.91 | 0.07 | 0.02 | -0.07 | 1.297 | 0.374 | 56.50 | 4.3 |
| 15.0 | 1.60 | 1.61 | 1.62 | 0.09 | -0.01 | 0.10 | 1.02 | 1.09 | 0.95 | 0.04 | -0.04 | 0.02 | 1.326 | 0.385 | 58.51 | 4.6 |
| 15.1 | 1.71 | 1.46 | 1.78 | 0.06 | -0.04 | -0.01 | 1.01 | 1.19 | 0.97 | 0.04 | -0.05 | -0.01 | 1.344 | 0.393 | 60.14 | 4.9 |
| 15.2 | 1.71 | 1.37 | 1.81 | 0.02 | -0.03 | -0.01 | 1.14 | 1.04 | 1.07 | 0.08 | -0.01 | 0.03 | 1.340 | 0.404 | 62.29 | 5.0 |
| 15.3 | 1.54 | 1.46 | 1.63 | 0.06 | -0.01 | 0.04 | 1.15 | 0.97 | 1.04 | -0.02 | -0.06 | 0.01 | 1.306 | 0.403 | 62.45 | 4.7 |
| 15.4 | 1.47 | 1.50 | 1.78 | 0.08 | 0.01 | -0.01 | 1.19 | 0.98 | 1.08 | 0.04 | -0.09 | 0.05 | 1.324 | 0.409 | 63.89 | 4.9 |
| 15.5 | 1.53 | 1.43 | 1.61 | 0.07 | -0.02 | 0.02 | 1.16 | 1.10 | 1.39 | 0.06 | -0.05 | -0.01 | 1.317 | 0.461 | 72.46 | 5.6 |
| 15.6 | 1.56 | 1.52 | 1.60 | 0.11 | 0.03 | -0.02 | 1.19 | 1.07 | 1.11 | 0.15 | 0.05 | 0.05 | 1.319 | 0.427 | 67.50 | 5.1 |
| 15.7 | 1.56 | 1.52 | 1.70 | 0.01 | 0.02 | 0.01 | 1.31 | 1.07 | 1.20 | 0.08 | -0.05 | 0.00 | 1.338 | 0.445 | 70.85 | 5.5 |
| 15.8 | 1.56 | 1.52 | 1.45 | 0.03 | 0.05 | 0.03 | 1.25 | 1.07 | 1.29 | 0.10 | 0.01 | 0.03 | 1.312 | 0.460 | 73.66 | 5.6 |
| 15.9 | 1.46 | 1.57 | 1.45 | -0.09 | -0.05 | 0.04 | 1.31 | 1.11 | 1.19 | 0.11 | 0.00 | 0.01 | 1.306 | 0.460 | 74.13 | 5.6 |
| 16.0 | 1.45 | 1.47 | 1.41 | -0.02 | -0.02 | -0.02 | 1.35 | 1.19 | 1.26 | 0.07 | -0.02 | 0.04 | 1.298 | 0.488 | 79.11 | 5.9 |
| 16.1 | 1.48 | 1.48 | 1.47 | -0.03 | -0.04 | 0.01 | 1.41 | 1.30 | 1.19 | 0.01 | -0.08 | 0.05 | 1.313 | 0.496 | 80.86 | 6.1 |
| 16.2 | 1.46 | 1.45 | 1.57 | 0.03 | 0.04 | 0.03 | 1.46 | 1.31 | 1.32 | 0.13 | -0.01 | 0.04 | 1.327 | 0.514 | 84.37 | 6.5 |
| 16.3 | 1.31 | 1.34 | 1.33 | 0.04 | -0.03 | 0.03 | 1.40 | 1.18 | 1.23 | 0.06 | -0.07 | 0.07 | 1.258 | 0.504 | 83.26 | 6.0 |
| 16.4 | 1.10 | 1.38 | 1.28 | -0.09 | 0.00 | -0.03 | 1.52 | 1.36 | 1.37 | 0.18 | -0.04 | 0.11 | 1.254 | 0.564 | 93.75 | 7.2 |
| 16.5 | 1.19 | 1.32 | 1.35 | -0.10 | -0.01 | -0.09 | 1.33 | 1.29 | 1.23 | 0.03 | -0.13 | 0.02 | 1.246 | 0.515 | 86.11 | 6.2 |
| 16.6 | 1.22 | 1.23 | 1.24 | -0.05 | 0.03 | -0.09 | 1.27 | 1.17 | 1.23 | 0.04 | -0.06 | 0.01 | 1.218 | 0.502 | 84.41 | 5.8 |
| 16.7 | 1.11 | 1.19 | 1.25 | -0.06 | 0.02 | 0.03 | 1.43 | 1.35 | 1.20 | 0.05 | -0.05 | -0.04 | 1.216 | 0.545 | 92.28 | 6.6 |
| 16.8 | 1.05 | 1.15 | 1.34 | -0.03 | 0.01 | 0.00 | 1.28 | 1.20 | 1.15 | 0.04 | -0.07 | -0.02 | 1.197 | 0.505 | 86.04 | 5.9 |
| 16.9 | 1.18 | 1.15 | 1.29 | -0.10 | 0.01 | 0.02 | 1.33 | 1.21 | 1.31 | 0.02 | -0.07 | 0.05 | 1.218 | 0.526 | 90.09 | 6.3 |
| 17.0 | 0.89 | 1.18 | 1.18 | -0.11 | 0.03 | -0.02 | 1.26 | 1.18 | 1.26 | 0.02 | -0.01 | 0.10 | 1.168 | 0.528 | 90.97 | 6.3 |
| 17.1 | 0.95 | 1.23 | 1.26 | -0.09 | 0.03 | -0.07 | 1.20 | 1.13 | 1.41 | -0.04 | -0.13 | 0.04 | 1.191 | 0.522 | 90.54 | 6.2 |
| 17.2 | 0.99 | 1.26 | 1.10 | -0.05 | 0.12 | -0.05 | 1.16 | 1.28 | 1.25 | -0.02 | -0.08 | 0.04 | 1.179 | 0.522 | 90.95 | 6.1 |
| 17.3 | 1.04 | 1.18 | 1.13 | -0.03 | 0.13 | -0.08 | 1.21 | 1.32 | 1.36 | -0.06 | -0.06 | 0.03 | 1.189 | 0.546 | 95.73 | 6.6 |
| 17.4 | 0.94 | 1.12 | 1.17 | -0.04 | 0.17 | -0.08 | 1.20 | 1.32 | 1.29 | 0.00 | -0.01 | -0.07 | 1.171 | 0.543 | 95.70 | 6.6 |
| 17.5 | 0.91 | 0.88 | 0.98 | -0.01 | 0.09 | 0.01 | 1.08 | 1.25 | 1.25 | -0.05 | 0.00 | -0.01 | 1.102 | 0.541 | 95.98 | 6.5 |
| 17.6 | 0.91 | 0.87 | 0.91 | -0.03 | 0.08 | -0.01 | 1.09 | 1.17 | 1.28 | -0.06 | 0.06 | 0.00 | 1.090 | 0.541 | 96.59 | 6.5 |
| 17.7 | 0.90 | 0.89 | 0.91 | 0.04 | 0.07 | -0.02 | 1.08 | 1.17 | 1.16 | -0.04 | 0.03 | 0.00 | 1.083 | 0.524 | 94.04 | 6.1 |
| 17.8 | 0.86 | 0.89 | 0.83 | 0.04 | 0.02 | -0.06 | 0.93 | 1.09 | 1.17 | 0.01 | 0.06 | -0.01 | 1.056 | 0.505 | 91.07 | 5.8 |
| 18.0 | 0.92 | 0.85 | 0.86 | -0.03 | 0.01 | -0.02 | 0.96 | 0.99 | 1.00 | 0.00 | 0.00 | -0.03 | 1.047 | 0.469 | 85.49 | 5.0 |
| 18.5 | 1.00 | 0.97 | 0.96 | -0.01 | 0.05 | -0.05 | 0.87 | 0.79 | 0.80 | 0.02 | 0.10 | 0.03 | 1.061 | 0.386 | 72.42 | 3.5 |
| 19.0 | 0.98 | 0.98 | 1.07 | -0.02 | -0.05 | -0.05 | 0.85 | 0.85 | 0.89 | -0.02 | 0.05 | -0.08 | 1.082 | 0.399 | 76.80 | 3.7 |
| 19.5 | 1.07 | 1.01 | 1.06 | -0.01 | -0.06 | 0.02 | 0.80 | 0.76 | 0.78 | -0.03 | -0.01 | -0.02 | 1.084 | 0.360 | 71.17 | 3.1 |
| 20.0 | 1.17 | 1.12 | 1.09 | -0.01 | -0.02 | -0.02 | 0.71 | 0.73 | 0.78 | -0.01 | -0.05 | 0.00 | 1.113 | 0.331 | 67.19 | 2.7 |
| 20.5 | 1.16 | 1.18 | 1.13 | 0.00 | 0.03 | 0.01 | 0.88 | 0.75 | 0.78 | -0.02 | -0.02 | 0.02 | 1.133 | 0.355 | 73.72 | 3.1 |
| 21.0 | 1.15 | 1.16 | 1.13 | 0.03 | 0.02 | 0.02 | 0.92 | 0.95 | 0.85 | -0.02 | -0.04 | -0.03 | 1.142 | 0.397 | 84.42 | 3.7 |
| 21.5 | 1.09 | 1.19 | 1.11 | -0.01 | 0.05 | -0.03 | 0.96 | 0.93 | 0.88 | 0.01 | 0.03 | 0.03 | 1.138 | 0.405 | 88.16 | 3.9 |
| 22.0 | 1.11 | 1.11 | 1.14 | 0.05 | 0.03 | 0.00 | 1.00 | 1.06 | 0.96 | -0.01 | 0.02 | 0.04 | 1.147 | 0.439 | 98.00 | 4.5 |
| 22.5 | 1.06 | 0.99 | 1.06 | 0.02 | 0.00 | -0.07 | 1.17 | 1.01 | 1.09 | 0.02 | -0.02 | -0.01 | 1.127 | 0.483 | 110.09 | 5.3 |
| 23.0 | 0.92 | 0.96 | 0.90 | 0.00 | 0.03 | -0.03 | 1.04 | 1.02 | 0.97 | -0.01 | 0.01 | -0.01 | 1.072 | 0.472 | 109.92 | 5.0 |
| 23.5 | 0.80 | 0.90 | 0.87 | 0.02 | -0.04 | -0.02 | 1.01 | 1.06 | 1.02 | 0.06 | -0.02 | -0.01 | 1.048 | 0.490 | 116.82 | 5.5 |
| 24.0 | 0.74 | 0.85 | 0.85 | 0.01 | 0.00 | -0.01 | 0.96 | 1.02 | 0.94 | 0.00 | 0.03 | -0.01 | 1.021 | 0.477 | 116.10 | 5.3 |
| 24.5 | 0.77 | 0.75 | 0.81 | -0.02 | 0.01 | -0.04 | 0.87 | 1.00 | 0.93 | -0.01 | -0.03 | 0.01 | 0.997 | 0.467 | 115.94 | 5.2 |
| 25.0 | 0.74 | 0.71 | 0.79 | -0.02 | 0.01 | 0.00 | 0.94 | 0.91 | 0.91 | 0.01 | -0.02 | -0.03 | 0.983 | 0.467 | 118.45 | 5.3 |

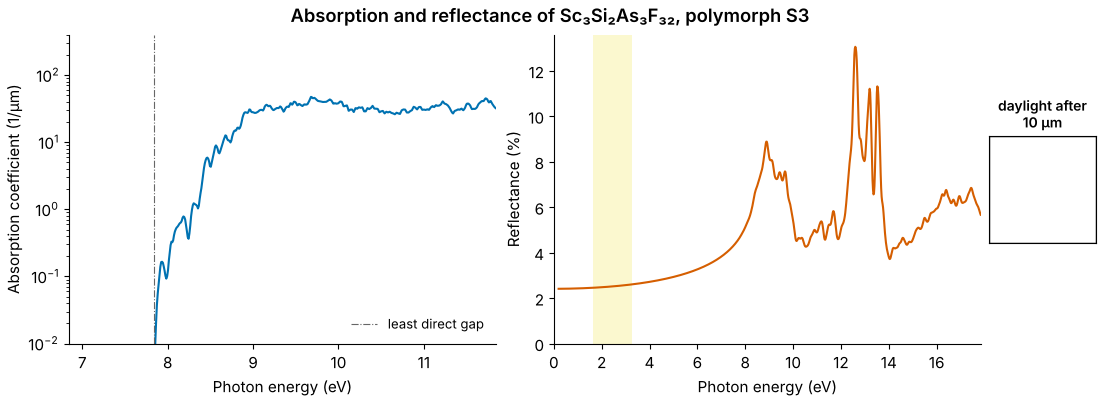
The absorption coefficient of the mean permittivity (left), and the reflectance face on as a mean over polarisations, smoothed by 0.05 eV (middle), moved up by 1.76 eV to HSE06's gap. Yellow marks the visible range. The square is the colour of daylight after 10 µm of the crystal, with no loss to reflection.

Daylight that has passed 10 µm of the crystal has the CIELAB coordinates L* 100, a* 0, b* 0, which is colourless. With no shift it has L* 100, a* 0, b* 0, which is colourless. Daylight and the eye are the CIE's standards, D65 and the observer of 1931.

These are the most prominent peaks of the mean ε₂ between bands below 18 eV, after smoothing by 0.1 eV. The shares are those of the transitions within 0.25 eV of each, by the shells on which they start and end.

| Energy (eV) | ε₂ | Largest shares |
| --- | --- | --- |
| 9.70 | 1.28 | F p → Sc d 65%, F p → F p 18% and F p → As s 10% |
| 11.70 | 0.94 | F p → Sc d 74% and F p → F p 13% |
| 12.62 | 1.97 | F p → Sc d 47% and F p → F p 19% |
| 16.32 | 1.35 | F p → F p 36%, F p → As p 30% and F p → F s 10% |

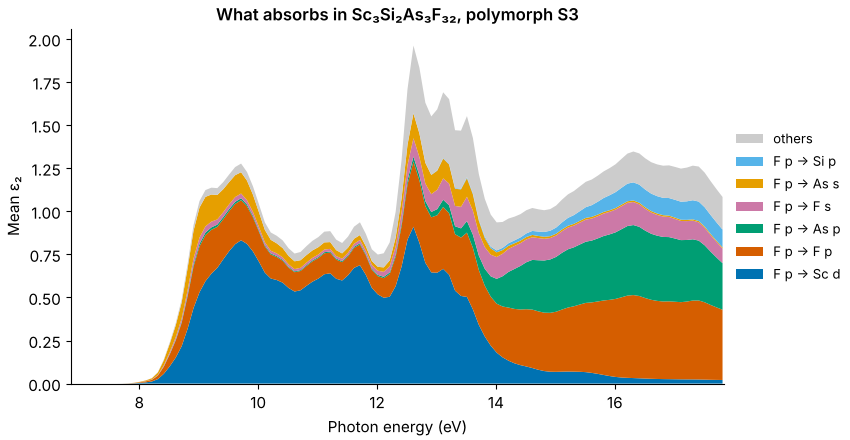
The mean ε₂, moved up by 1.76 eV to HSE06's gap, smoothed by 0.1 eV and split by the shells on which its transitions start and end. The shares are those at the coarser mesh's points, by the states' weights in the atoms' spheres.

#### Energy loss and films

A fast electron loses energy in proportion to −Im(1/ε), which peaks at a plasmon, where ε₁ passes through zero. A peak at which ε₁ stays far from zero comes from transitions between bands, and the main plasmon can lie above the range shown. Local fields, which are left out, move such peaks, and transitions above 30 eV count here only by their static part. The curve is highest near the end of its range, and isn't reliable there, since local fields can damp such a rise strongly and the calculated bands are running out.

A free-standing film of thickness d passes the share |(1 − r²) e^(iδ) / (1 − r² e^(2iδ))|² of the light, with r = (√ε − 1)/(√ε + 1) and δ = 2π √ε d/λ. The table gives it in %, for the mean permittivity.

| Wavelength (nm) | 50 nm | 200 nm | 1000 nm |
| --- | --- | --- | --- |
| 193 | 93.3 | 99.9 | 98.6 |
| 248 | 89.4 | 93.1 | 90.0 |
| 355 | 91.0 | 90.4 | 96.8 |
| 405 | 92.3 | 91.7 | 97.2 |
| 486 | 94.0 | 98.3 | 92.7 |
| 589 | 95.5 | 99.5 | 92.7 |
| 656 | 96.3 | 97.6 | 96.9 |
| 1064 | 98.4 | 90.7 | 91.2 |
| 1550 | 99.2 | 92.5 | 95.6 |
| 2500 | 99.7 | 96.1 | 99.1 |

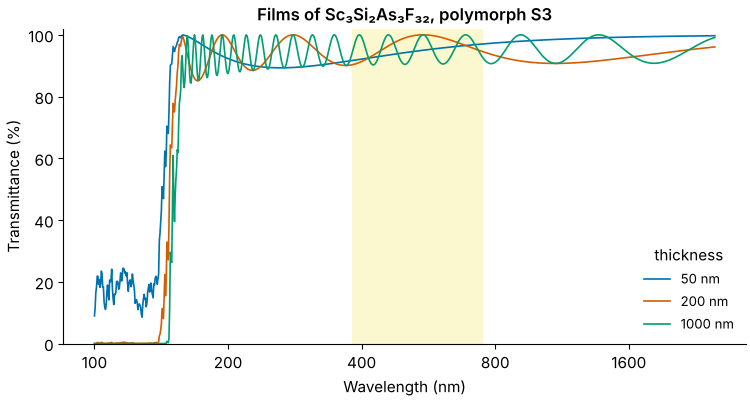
The transmittance of free-standing films of fine grains, with their interference fringes, moved up by 1.76 eV to HSE06's gap. Yellow marks the visible range.

#### Refractive index

Under the gap the principal indices are the roots of the tensor's eigenvalues, and the birefringence is the greatest less the least. The lattice's part, which lowers the index in the infrared, is left out.

| Wavelength (nm) | Least | Middle | Greatest | Mean | Birefringence |
| --- | --- | --- | --- | --- | --- |
| 193 | 1.445 | 1.455 | 1.472 | 1.457 | 0.027 |
| 248 | 1.403 | 1.411 | 1.425 | 1.413 | 0.022 |
| 355 | 1.379 | 1.386 | 1.398 | 1.387 | 0.019 |
| 405 | 1.374 | 1.381 | 1.392 | 1.382 | 0.018 |
| 486 | 1.369 | 1.376 | 1.387 | 1.378 | 0.018 |
| 589 | 1.366 | 1.373 | 1.384 | 1.374 | 0.018 |
| 656 | 1.365 | 1.372 | 1.382 | 1.373 | 0.017 |
| 1064 | 1.361 | 1.368 | 1.379 | 1.369 | 0.017 |
| 1550 | 1.360 | 1.367 | 1.377 | 1.368 | 0.017 |
| 2500 | 1.360 | 1.367 | 1.377 | 1.368 | 0.017 |
| 5000 | 1.360 | 1.366 | 1.376 | 1.368 | 0.017 |

The Abbe number is (n₅₈₉ − 1)/(n₄₈₆ − n₆₅₆) = 0.3743/0.00473 = 79. Infrared phonons and excitons, which are missing, would both lower it.

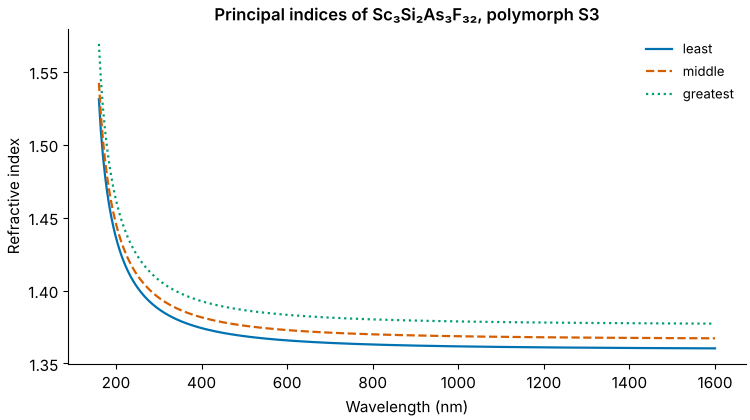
The three principal refractive indices where the crystal doesn't absorb by direct transitions, moved up by 1.76 eV to HSE06's gap. The lattice's part is left out.

Up to 5.88 eV the mean permittivity fits Sellmeier's form n² = 1.3660 + 0.5039 λ²/(λ² − 0.01239), with λ in µm, and misses by 1.1e-04 as a root mean square. From it come the group index, n − λ dn/dλ, and the dispersion of the group velocity, λ³/(2πc²) d²n/dλ². The lattice's part, which turns the dispersion negative in the infrared, is left out.

| Wavelength (nm) | Index | Group index | Dispersion (fs²/mm) |
| --- | --- | --- | --- |
| 248 | 1.413 | 1.526 | 194 |
| 355 | 1.387 | 1.431 | 94 |
| 405 | 1.382 | 1.415 | 76 |
| 486 | 1.378 | 1.399 | 59 |
| 589 | 1.374 | 1.388 | 46 |
| 656 | 1.373 | 1.384 | 40 |
| 1064 | 1.370 | 1.374 | 24 |
| 1550 | 1.368 | 1.370 | 16 |
| 2500 | 1.368 | 1.369 | 10 |

#### Excitons

The gap is indirect, so this is the exciton between the two band edges, and not the one that light makes directly. The band structure's run gave the edges' curvatures along x, y and z, as inverse masses in units of the free electron's: 0.131, 0.021, 0.016 for holes and 0.294, 0.399, 0.189 for electrons. Their means are 0.056 and 0.294, so the reduced mass is μ = 1/(0.056 + 0.294) = 2.857. With the electronic permittivity ε = 1.87, the hydrogen model binds an exciton by 13.606 eV × μ/ε² = 11118 meV, at a radius of 0.529 Å × ε/μ = 0.3 Å. That radius is under 8 Å, the least at which the model is trusted here, so the number only says that the exciton is tightly bound.

#### Error bars

Each value was found again from the coarser mesh's spectrum, and with the gap raised by its own error bar. Its error bar is the root of the sum of the two changes' squares. That covers the sampling of the Brillouin zone alone. The last column has each value with r²SCAN+rVV10's own gap, and so shows how much it hangs on the functional. Neither covers excitons, local fields or the lattice's motion.

|  | Finer mesh | Coarser mesh | Gap raised by its error bar | ± | With no shift |
| --- | --- | --- | --- | --- | --- |
| Mean electronic permittivity after the shift | 1.870 | 1.870 | 1.870 | 0.000 | 1.981 |
| Least principal permittivity | 1.848 | 1.849 | 1.848 | 0.001 | 1.955 |
| Greatest principal permittivity | 1.894 | 1.894 | 1.894 | 0.000 | 2.011 |
| Mean index at 589 nm | 1.3743 | 1.3744 | 1.3743 | 0.0001 | 1.4186 |
| Birefringence at 589 nm without local fields | 0.0175 | 0.0172 | 0.0175 | 0.0003 | 0.0212 |
| Abbe number | 79.1 | 79.1 | 79.1 | 0.0 | 54.0 |
| Energy at which absorption first reaches 1 per µm (eV) | 8.285 | 8.278 | 8.286 | 0.007 | 6.540 |
| Absorption 0.5 eV above the least direct gap (1/µm) | 1.13 | 1.05 | 1.12 | 0.07 | 0.89 |
| Absorption 1 eV above the least direct gap (1/µm) | 16.02 | 15.91 | 16.13 | 0.15 | 12.31 |
| Reflectance at 589 nm (%) | 2.49 | 2.49 | 2.49 | 0.00 | 3.00 |

The error bar of HSE06's gaps is the 0.0006 eV between its two meshes, and covers the mesh alone.

#### Limits

The shift rests on HSE06. Another hybrid can give another gap, which the error bars don't cover.

The exciton's radius is too small for the hydrogen model, so its binding is only a rough size.

Local fields differ between the axes, so they can change the birefringence by far more than its error bar here. A self-consistent response to a field includes them, and this spectrum doesn't.

HSE06's gap may not have fully settled, since a run with more cycles gives a slightly different one. The error bars don't cover that.



Further known sources of error: the limited number of empty bands; the electrons' incomplete convergence.

## Carrier masses of Sc3Si2As3F32 (S3)

The bands are VASP's, in r²SCAN, with a Hubbard U where the polymorph has one.

The values are those of state S3, which stands for the polymorph.

### The bands

The cell, in Å, is the one relaxed in r²SCAN+rVV10, with 40 atoms. Tensors below are in its Cartesian frame, directions in square brackets are the nearest short multiples of its vectors, within 8°, and k-points are fractions of its reciprocal vectors.

```
    7.3588     0.0181     0.0042
    1.9055     7.2878     0.0273
    3.4938     1.7318    10.4590
```

The density was found in r²SCAN without spin–orbit coupling, in VASP, with plane waves to 500 eV on a 4×4×3 mesh. rVV10, which serves the forces, is left out.

VASP printed these iterations, with the energy, its change and the residuals:

```
       N       E                     dE             d eps       ncg     rms          rms(c)
DAV:   1    -0.326998411056E+03   -0.32700E+03   -0.73502E+00 16184   0.172E+01    0.410E+00
DAV:   2    -0.326790568299E+03    0.20784E+00   -0.79871E-01 17568   0.696E+00    0.258E+00
DAV:   3    -0.326789188852E+03    0.13794E-02   -0.14269E-01 18160   0.223E+00    0.133E+00
DAV:   4    -0.326789804782E+03   -0.61593E-03   -0.30180E-02 18032   0.142E+00    0.349E-01
DAV:   5    -0.326788050914E+03    0.17539E-02   -0.86264E-03 18680   0.701E-01    0.101E-01
DAV:   6    -0.326788241640E+03   -0.19073E-03   -0.16965E-03 16760   0.287E-01    0.691E-02
DAV:   7    -0.326788155960E+03    0.85680E-04   -0.86563E-05  7752   0.121E-01    0.361E-02
DAV:   8    -0.326788152626E+03    0.33336E-05   -0.14971E-04  8480   0.113E-01    0.157E-02
DAV:   9    -0.326788095413E+03    0.57213E-04   -0.10355E-04  7216   0.975E-02    0.791E-03
DAV:  10    -0.326788084293E+03    0.11121E-04   -0.35477E-05  6760   0.599E-02    0.545E-03
DAV:  11    -0.326788080374E+03    0.39186E-05   -0.26015E-05  6704   0.485E-02
   1 F= -.32678808E+03 E0= -.32678808E+03  d E =-.781390E-18
```

Transport needs the bands' slopes within a few kT of each edge, which a uniform mesh smooths over where a valley is narrow. So the levels were found on a 6×6×4 mesh. No band bends sharply enough near an edge to need a finer spacing there. The mesh has 76 distinct k-points. 31 valence and 11 conduction bands come within 1.2 eV of the edges, and BoltzTraP2 fitted each by a Fourier series that reaches 80 Å in real space. The density, the levels and the fit took 3070 s on 16 CPUs (AMD EPYC).

These are the levels in eV that VASP returned at those k-points, beginning with the nearest to either edge. V1 is the highest valence level and C1 the lowest conduction level.

| k | V3 | V2 | V1 | C1 | C2 | C3 |
| --- | --- | --- | --- | --- | --- | --- |
| (0, 0, 0) | −3.1545 | −3.1210 | −3.0139 | 3.0754 | 3.2833 | 3.5792 |
| (0, 0.5, 0) | −3.1562 | −3.1176 | −3.0056 | 3.1687 | 3.4026 | 3.4797 |
| (0, 0.5, 0.25) | −3.1568 | −3.1176 | −3.0067 | 3.1674 | 3.4082 | 3.4830 |
| (0, 0.333, 0) | −3.1565 | −3.1185 | −3.0070 | 3.1484 | 3.3520 | 3.5187 |
| (0, 0.333, −0.25) | −3.1581 | −3.1171 | −3.0070 | 3.1495 | 3.3889 | 3.5077 |
| (0, 0.5, 0.5) | −3.1575 | −3.1178 | −3.0085 | 3.1660 | 3.4138 | 3.4860 |
| (0, 0.333, 0.25) | −3.1565 | −3.1185 | −3.0091 | 3.1471 | 3.3616 | 3.5084 |
| (0, 0.333, 0.5) | −3.1582 | −3.1173 | −3.0091 | 3.1482 | 3.4037 | 3.4909 |
| (0, 0.167, −0.25) | −3.1582 | −3.1175 | −3.0107 | 3.1097 | 3.3416 | 3.5611 |
| (0, 0.167, 0) | −3.1559 | −3.1204 | −3.0112 | 3.1019 | 3.2981 | 3.5641 |
| (0.167, −0.167, 0.25) | −3.1581 | −3.1214 | −3.0116 | 3.1396 | 3.3607 | 3.5449 |
| (0.167, −0.333, 0.25) | −3.1564 | −3.1195 | −3.0117 | 3.1687 | 3.4138 | 3.4999 |
| (0, 0.167, 0.5) | −3.1582 | −3.1159 | −3.0120 | 3.1125 | 3.3867 | 3.5023 |
| (0, 0.167, 0.25) | −3.1559 | −3.1190 | −3.0126 | 3.1057 | 3.3257 | 3.5295 |
| (0.167, −0.333, 0) | −3.1552 | −3.1199 | −3.0130 | 3.1669 | 3.3889 | 3.5101 |
| (0.167, −0.167, 0.5) | −3.1576 | −3.1206 | −3.0131 | 3.1400 | 3.4131 | 3.5029 |
| (0.167, −0.167, 0) | −3.1560 | −3.1221 | −3.0136 | 3.1340 | 3.3334 | 3.5375 |
| (0.167, −0.333, 0.5) | −3.1564 | −3.1195 | −3.0139 | 3.1666 | 3.4261 | 3.4972 |
| (0, 0, 0.25) | −3.1562 | −3.1179 | −3.0141 | 3.0859 | 3.3210 | 3.5552 |
| (0, 0, 0.5) | −3.1581 | −3.1146 | −3.0142 | 3.0944 | 3.3797 | 3.5144 |
| (0.167, −0.167, −0.25) | −3.1554 | −3.1214 | −3.0149 | 3.1352 | 3.3719 | 3.5117 |
| (0.167, −0.333, −0.25) | −3.1553 | −3.1198 | −3.0152 | 3.1647 | 3.3989 | 3.5092 |
| (0.167, 0.5, 0) | −3.1551 | −3.1189 | −3.0170 | 3.1704 | 3.4034 | 3.4984 |
| (0.167, 0.5, 0.25) | −3.1549 | −3.1193 | −3.0173 | 3.1710 | 3.3984 | 3.5004 |
| (0.167, 0, 0.5) | −3.1584 | −3.1200 | −3.0182 | 3.1121 | 3.3919 | 3.5151 |
| (0.167, 0, 0.25) | −3.1586 | −3.1225 | −3.0183 | 3.1052 | 3.3262 | 3.5685 |
| (0.167, 0, 0) | −3.1550 | −3.1230 | −3.0190 | 3.0980 | 3.3088 | 3.5631 |
| (0.167, 0, −0.25) | −3.1553 | −3.1206 | −3.0190 | 3.1061 | 3.3616 | 3.5252 |
| (0.167, 0.5, −0.25) | −3.1560 | −3.1187 | −3.0190 | 3.1690 | 3.4129 | 3.4995 |
| (0.167, 0.5, 0.5) | −3.1556 | −3.1192 | −3.0195 | 3.1695 | 3.4077 | 3.5016 |
| (0.167, 0.333, 0) | −3.1558 | −3.1188 | −3.0214 | 3.1381 | 3.3542 | 3.5380 |
| (0.167, 0.333, −0.25) | −3.1578 | −3.1168 | −3.0222 | 3.1403 | 3.3962 | 3.5104 |
| (0.167, 0.167, −0.25) | −3.1573 | −3.1171 | −3.0227 | 3.1079 | 3.3714 | 3.5319 |
| (0.167, 0.167, 0) | −3.1551 | −3.1205 | −3.0230 | 3.0999 | 3.3165 | 3.5808 |
| (0.167, 0.333, 0.25) | −3.1553 | −3.1198 | −3.0232 | 3.1389 | 3.3482 | 3.5332 |
| (0.333, −0.167, 0.25) | −3.1623 | −3.1215 | −3.0237 | 3.1669 | 3.4072 | 3.5223 |
| (0.167, 0.167, 0.5) | −3.1587 | −3.1176 | −3.0240 | 3.1109 | 3.3855 | 3.5087 |
| (0.167, 0.333, 0.5) | −3.1572 | −3.1179 | −3.0241 | 3.1410 | 3.3891 | 3.5069 |
| (0.333, −0.167, 0.5) | −3.1629 | −3.1215 | −3.0243 | 3.1669 | 3.4409 | 3.4999 |
| (0.167, 0.167, 0.25) | −3.1569 | −3.1210 | −3.0244 | 3.1032 | 3.3228 | 3.5580 |
| (0.333, 0, 0.5) | −3.1670 | −3.1223 | −3.0255 | 3.1465 | 3.4276 | 3.5017 |
| (0.333, −0.167, 0) | −3.1608 | −3.1216 | −3.0266 | 3.1631 | 3.3830 | 3.5375 |
| (0.333, 0, 0.25) | −3.1665 | −3.1221 | −3.0267 | 3.1432 | 3.3736 | 3.5378 |
| (0.333, 0, −0.25) | −3.1640 | −3.1230 | −3.0271 | 3.1430 | 3.4062 | 3.5194 |
| (0.333, −0.167, −0.25) | −3.1615 | −3.1219 | −3.0273 | 3.1633 | 3.4053 | 3.5259 |
| (0.333, 0, 0) | −3.1632 | −3.1229 | −3.0284 | 3.1393 | 3.3622 | 3.5466 |
| (0.5, 0, 0.5) | −3.1674 | −3.1203 | −3.0287 | 3.1639 | 3.4482 | 3.4963 |
| (0.333, −0.333, 0.25) | −3.1593 | −3.1217 | −3.0305 | 3.1829 | 3.4311 | 3.4981 |
| (0.5, 0, 0.25) | −3.1680 | −3.1209 | −3.0305 | 3.1614 | 3.4100 | 3.5285 |
| (0.5, 0, 0) | −3.1681 | −3.1215 | −3.0325 | 3.1589 | 3.3862 | 3.5476 |
| (0.333, −0.333, 0) | −3.1584 | −3.1221 | −3.0326 | 3.1803 | 3.4124 | 3.5134 |
| (0.333, −0.333, 0.5) | −3.1595 | −3.1214 | −3.0327 | 3.1818 | 3.4296 | 3.5034 |
| (0.333, 0.167, −0.25) | −3.1662 | −3.1222 | −3.0344 | 3.1352 | 3.4126 | 3.5094 |
| (0.5, 0.167, −0.25) | −3.1686 | −3.1217 | −3.0344 | 3.1650 | 3.4254 | 3.5113 |
| (0.5, 0.167, 0.5) | −3.1685 | −3.1207 | −3.0348 | 3.1660 | 3.4382 | 3.4966 |
| (0.333, −0.333, −0.25) | −3.1588 | −3.1219 | −3.0350 | 3.1791 | 3.4119 | 3.5175 |
| (0.333, 0.167, 0.5) | −3.1701 | −3.1217 | −3.0354 | 3.1369 | 3.4106 | 3.5032 |
| (0.333, 0.167, 0) | −3.1632 | −3.1233 | −3.0361 | 3.1301 | 3.3639 | 3.5486 |
| (0.333, 0.167, 0.25) | −3.1672 | −3.1226 | −3.0371 | 3.1317 | 3.3610 | 3.5424 |
| (0.5, 0.167, 0) | −3.1691 | −3.1222 | −3.0372 | 3.1617 | 3.3926 | 3.5378 |
| (0.5, 0.167, 0.25) | −3.1693 | −3.1214 | −3.0377 | 3.1625 | 3.3985 | 3.5293 |
| (0.333, 0.5, 0) | −3.1574 | −3.1223 | −3.0400 | 3.1768 | 3.4192 | 3.4977 |
| (0.333, 0.5, 0.25) | −3.1568 | −3.1225 | −3.0407 | 3.1783 | 3.4088 | 3.5020 |
| (0.333, 0.333, 0) | −3.1593 | −3.1224 | −3.0421 | 3.1496 | 3.3888 | 3.5217 |
| (0.333, 0.333, −0.25) | −3.1615 | −3.1210 | −3.0421 | 3.1526 | 3.4229 | 3.4940 |
| (0.333, 0.5, −0.25) | −3.1576 | −3.1217 | −3.0424 | 3.1769 | 3.4218 | 3.4973 |
| (0.333, 0.5, 0.5) | −3.1568 | −3.1220 | −3.0431 | 3.1785 | 3.4112 | 3.5019 |
| (0.333, 0.333, 0.25) | −3.1584 | −3.1228 | −3.0442 | 3.1503 | 3.3748 | 3.5266 |
| (0.333, 0.333, 0.5) | −3.1607 | −3.1212 | −3.0446 | 3.1533 | 3.4029 | 3.5045 |
| (0.5, 0.333, −0.25) | −3.1668 | −3.1229 | −3.0454 | 3.1755 | 3.4363 | 3.4880 |
| (0.5, 0.333, 0) | −3.1667 | −3.1237 | −3.0466 | 3.1729 | 3.4128 | 3.5084 |
| (0.5, 0.333, 0.5) | −3.1662 | −3.1220 | −3.0479 | 3.1757 | 3.4232 | 3.4972 |
| (0.5, 0.333, 0.25) | −3.1660 | −3.1232 | −3.0492 | 3.1728 | 3.4039 | 3.5135 |
| (0.5, 0.5, 0) | −3.1641 | −3.1243 | −3.0514 | 3.1817 | 3.4299 | 3.4881 |
| (0.5, 0.5, 0.25) | −3.1632 | −3.1237 | −3.0531 | 3.1826 | 3.4235 | 3.4916 |
| (0.5, 0.5, 0.5) | −3.1622 | −3.1229 | −3.0550 | 3.1839 | 3.4177 | 3.4947 |

BoltzTraP2 returned −3.0056 eV for the valence band's top and 3.0754 eV for the conduction band's bottom. Their difference is a gap of 6.081 eV, against 6.075 eV in the run that relaxed the cell, which had rVV10 and other settings. A semilocal gap is too narrow, and a hybrid functional widens it by mixing in exact exchange. In separate runs in our DFT code, the dielectric-dependent hybrid of r²SCAN made this state's gap 6.155 eV wider than r²SCAN did, so for transport the two sides were moved that much further apart. That matters only for carriers that heat excites across it, and leaves the masses as they are.

A series can swing between its points, so 40 further k-points beside the edges were calculated and kept out of the fit:

| k | V1 calculated | V1 fitted | C1 calculated | C1 fitted |
| --- | --- | --- | --- | --- |
| (−0.005, 0.007, 0.018) | −3.0139 | −3.0139 | 3.0756 | 3.0756 |
| (0.026, −0.019, 0.013) | −3.0138 | −3.0139 | 3.0770 | 3.0770 |
| (0.016, 0.047, −0.048) | −3.0137 | −3.0138 | 3.0782 | 3.0783 |
| (0.068, −0.038, −0.088) | −3.0144 | −3.0143 | 3.0849 | 3.0851 |
| (−0.005, 0.007, 0.268) | −3.0141 | −3.0142 | 3.0870 | 3.0869 |
| (0.026, −0.019, 0.263) | −3.0138 | −3.0139 | 3.0882 | 3.0881 |
| (0.016, 0.047, 0.202) | −3.0144 | −3.0143 | 3.0836 | 3.0838 |
| (0.068, −0.038, 0.162) | −3.0137 | −3.0137 | 3.0885 | 3.0887 |
| (−0.005, 0.007, −0.482) | −3.0142 | −3.0142 | 3.0944 | 3.0944 |
| (0.026, −0.019, −0.487) | −3.0142 | −3.0141 | 3.0955 | 3.0955 |
| (0.016, 0.047, 0.452) | −3.0143 | −3.0143 | 3.0950 | 3.0950 |
| (0.068, −0.038, 0.412) | −3.0139 | −3.0139 | 3.0998 | 3.0998 |
| (−0.005, 0.341, 0.018) | −3.0069 | −3.0069 | 3.1503 | 3.1504 |
| (0.026, 0.315, 0.013) | −3.0085 | −3.0085 | 3.1410 | 3.1409 |
| (0.016, 0.381, −0.048) | −3.0065 | −3.0066 | 3.1570 | 3.1570 |
| (0.068, 0.295, −0.088) | −3.0113 | −3.0114 | 3.1330 | 3.1328 |
| (−0.005, 0.341, −0.232) | −3.0066 | −3.0066 | 3.1515 | 3.1514 |
| (0.026, 0.315, −0.237) | −3.0083 | −3.0084 | 3.1428 | 3.1428 |
| (0.016, 0.381, −0.298) | −3.0076 | −3.0076 | 3.1565 | 3.1565 |
| (0.068, 0.295, −0.338) | −3.0124 | −3.0126 | 3.1351 | 3.1352 |
| (−0.005, −0.493, 0.018) | −3.0056 | −3.0056 | 3.1686 | 3.1686 |
| (0.026, 0.481, 0.013) | −3.0060 | −3.0060 | 3.1681 | 3.1681 |
| (0.016, −0.453, −0.048) | −3.0059 | −3.0058 | 3.1672 | 3.1673 |
| (0.068, 0.462, −0.088) | −3.0084 | −3.0084 | 3.1659 | 3.1659 |
| (−0.005, −0.493, 0.268) | −3.0069 | −3.0069 | 3.1671 | 3.1672 |
| (0.026, 0.481, 0.263) | −3.0073 | −3.0072 | 3.1668 | 3.1669 |
| (0.016, −0.453, 0.202) | −3.0062 | −3.0060 | 3.1670 | 3.1670 |
| (0.068, 0.462, 0.162) | −3.0087 | −3.0086 | 3.1660 | 3.1660 |
| (−0.005, −0.493, −0.482) | −3.0084 | −3.0085 | 3.1659 | 3.1660 |
| (0.026, 0.481, −0.487) | −3.0088 | −3.0089 | 3.1655 | 3.1655 |
| (0.016, −0.453, 0.452) | −3.0082 | −3.0082 | 3.1651 | 3.1651 |
| (0.068, 0.462, 0.412) | −3.0107 | −3.0106 | 3.1644 | 3.1644 |
| (0.162, 0.007, 0.018) | −3.0190 | −3.0190 | 3.0959 | 3.0959 |
| (0.193, −0.019, 0.013) | −3.0198 | −3.0197 | 3.1073 | 3.1073 |
| (0.183, 0.047, −0.048) | −3.0216 | −3.0216 | 3.0980 | 3.0979 |
| (0.235, −0.038, −0.088) | −3.0217 | −3.0217 | 3.1223 | 3.1222 |
| (0.162, 0.174, 0.018) | −3.0227 | −3.0227 | 3.1003 | 3.1003 |
| (0.193, 0.148, 0.013) | −3.0252 | −3.0252 | 3.1007 | 3.1007 |
| (0.183, 0.214, −0.048) | −3.0246 | −3.0246 | 3.1106 | 3.1106 |
| (0.235, 0.129, −0.088) | −3.0278 | −3.0277 | 3.1094 | 3.1093 |

Over all the bands, weighted by how near each level is to its edge, the root mean square miss is 0.2 meV. The series doesn't overshoot the calculated edges.

### Valleys and band edges

A valley is a minimum of a band's distance from the gap. Minima with a barrier of under 15 meV between them count as one valley, which is placed at a point of symmetry if it holds one, and its depth is that of its lowest point. These lie within 0.3 eV of their edge. Copies are those that symmetry makes, less any that are joined in that way, and more copies or bands hold more carriers at the same energy.

| Carriers | k | Depth (eV) | Copies | Bands |
| --- | --- | --- | --- | --- |
| holes | (0, 0.5, 0) | 0.000 | 1 | 1 |
| holes | (0, 0, 0.5) | 0.109 | 1 | 1 |
| holes | (0, 0, 0) | 0.148 | 1 | 1 |
| holes | (0.5, 0.5, 0) | 0.172 | 1 | 1 |
| holes | (0.5, 0.5, 0) | 0.211 | 1 | 1 |
| holes | (0.5, 0, 0.5) | 0.252 | 1 | 1 |
| holes | (0, 0.5, 0) | 0.272 | 1 | 1 |
| electrons | (0, 0, 0) | 0.000 | 1 | 1 |
| electrons | (0, 0, 0) | 0.208 | 1 | 1 |

The highest valence band is 0.05 eV wide among the calculated points, and the lowest conduction band 0.11 eV.

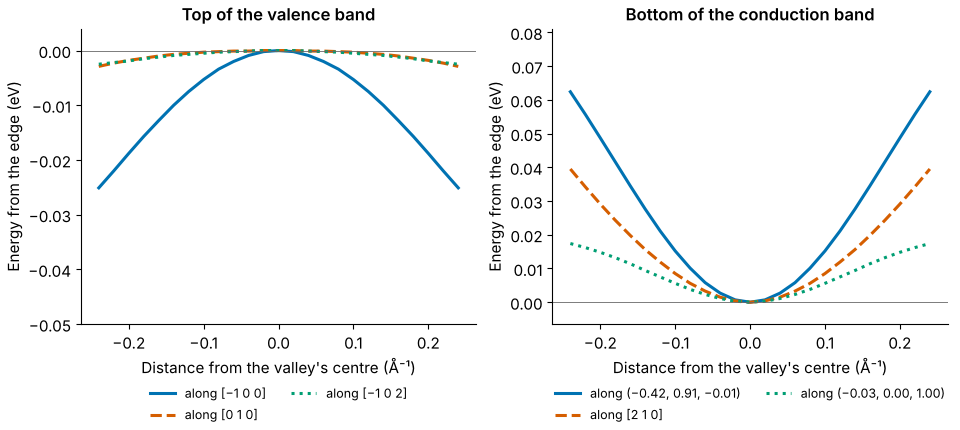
The interpolated bands of Sc3Si2As3F32 (S3) near each edge, in r²SCAN, along the three principal axes of that side's conductivity. Thick lines are the band at the edge, and thin ones any of the next three that come into view. The two panels have their own scales.

The band at the holes' edge, in eV from that edge, through k = (0, 0.5, 0):

| Distance (Å⁻¹) | Along [−1 0 0] | Along [0 1 0] | Along [−1 0 2] |
| --- | --- | --- | --- |
| −0.24 | −0.0251 | −0.0029 | −0.0025 |
| −0.22 | −0.0220 | −0.0023 | −0.0022 |
| −0.20 | −0.0188 | −0.0018 | −0.0019 |
| −0.18 | −0.0157 | −0.0014 | −0.0015 |
| −0.16 | −0.0128 | −0.0010 | −0.0012 |
| −0.14 | −0.0100 | −0.0007 | −0.0009 |
| −0.12 | −0.0075 | −0.0005 | −0.0007 |
| −0.10 | −0.0053 | −0.0003 | −0.0005 |
| −0.08 | −0.0034 | −0.0002 | −0.0003 |
| −0.06 | −0.0020 | −0.0001 | −0.0002 |
| −0.04 | −0.0009 | −0.0001 | −0.0001 |
| −0.02 | −0.0002 | 0.0000 | 0.0000 |
| 0.00 | 0.0000 | 0.0000 | 0.0000 |
| 0.02 | −0.0002 | 0.0000 | 0.0000 |
| 0.04 | −0.0009 | −0.0001 | −0.0001 |
| 0.06 | −0.0020 | −0.0001 | −0.0002 |
| 0.08 | −0.0034 | −0.0002 | −0.0003 |
| 0.10 | −0.0053 | −0.0003 | −0.0005 |
| 0.12 | −0.0075 | −0.0005 | −0.0007 |
| 0.14 | −0.0100 | −0.0007 | −0.0009 |
| 0.16 | −0.0128 | −0.0010 | −0.0012 |
| 0.18 | −0.0157 | −0.0014 | −0.0015 |
| 0.20 | −0.0188 | −0.0018 | −0.0019 |
| 0.22 | −0.0220 | −0.0023 | −0.0022 |
| 0.24 | −0.0251 | −0.0029 | −0.0025 |

Its rise is its mean move away from the gap at ±0.04 Å⁻¹, and a parabola has m/mₑ = 3.81 eV Å² × k² over that rise. These masses are the fitted series' at this one point, and the next section's average over all the warm carriers.

| Along | Rise (meV) | Mass (mₑ) |
| --- | --- | --- |
| [−1 0 0] | 0.90 | 6.8 |
| [0 1 0] | 0.10 | flat |
| [−1 0 2] | 0.10 | flat |

The band at the electrons' edge, in eV from that edge, through k = (0, 0, 0):

| Distance (Å⁻¹) | Along (−0.42, 0.91, −0.01) | Along [2 1 0] | Along (−0.03, 0.00, 1.00) |
| --- | --- | --- | --- |
| −0.24 | 0.0624 | 0.0395 | 0.0174 |
| −0.22 | 0.0557 | 0.0342 | 0.0162 |
| −0.20 | 0.0487 | 0.0291 | 0.0148 |
| −0.18 | 0.0416 | 0.0243 | 0.0132 |
| −0.16 | 0.0345 | 0.0198 | 0.0114 |
| −0.14 | 0.0276 | 0.0156 | 0.0094 |
| −0.12 | 0.0211 | 0.0119 | 0.0075 |
| −0.10 | 0.0152 | 0.0085 | 0.0056 |
| −0.08 | 0.0101 | 0.0056 | 0.0038 |
| −0.06 | 0.0058 | 0.0033 | 0.0023 |
| −0.04 | 0.0027 | 0.0015 | 0.0011 |
| −0.02 | 0.0007 | 0.0004 | 0.0003 |
| 0.00 | 0.0000 | 0.0000 | 0.0000 |
| 0.02 | 0.0007 | 0.0004 | 0.0003 |
| 0.04 | 0.0027 | 0.0015 | 0.0011 |
| 0.06 | 0.0058 | 0.0033 | 0.0023 |
| 0.08 | 0.0101 | 0.0056 | 0.0038 |
| 0.10 | 0.0152 | 0.0085 | 0.0056 |
| 0.12 | 0.0211 | 0.0119 | 0.0075 |
| 0.14 | 0.0276 | 0.0156 | 0.0094 |
| 0.16 | 0.0345 | 0.0198 | 0.0114 |
| 0.18 | 0.0416 | 0.0243 | 0.0132 |
| 0.20 | 0.0487 | 0.0291 | 0.0148 |
| 0.22 | 0.0557 | 0.0342 | 0.0162 |
| 0.24 | 0.0624 | 0.0395 | 0.0174 |

Its rises and masses are found in the same way.

| Along | Rise (meV) | Mass (mₑ) |
| --- | --- | --- |
| (−0.42, 0.91, −0.01) | 2.70 | 2.3 |
| [2 1 0] | 1.50 | 4.1 |
| (−0.03, 0.00, 1.00) | 1.10 | 5.5 |

### Effective masses

The mass that counts for conduction averages over every valley and band that the carriers occupy. With one time τ between collisions, σ = ne²τ/m, so the calculated σ/τ and n give the tensor 1/m without any knowledge of τ.

For holes at 300 K, BoltzTraP2 returned these densities and conductivities, with σ/τ in 10¹⁶ S/(m s):

| Fermi level into the band (eV) | Holes per cm³ | xx | xy | xz | yy | yz | zz |
| --- | --- | --- | --- | --- | --- | --- | --- |
| −0.310 | 1.15×10¹⁶ | 0.0011 | −0.0001 | 0.0000 | 0.0002 | 0.0000 | 0.0000 |
| −0.290 | 2.49×10¹⁶ | 0.0024 | −0.0003 | 0.0000 | 0.0004 | 0.0000 | 0.0000 |
| −0.270 | 5.40×10¹⁶ | 0.0053 | −0.0006 | 0.0000 | 0.0010 | 0.0000 | 0.0001 |
| −0.250 | 1.17×10¹⁷ | 0.0114 | −0.0013 | 0.0000 | 0.0021 | −0.0001 | 0.0002 |
| −0.230 | 2.54×10¹⁷ | 0.0248 | −0.0027 | 0.0000 | 0.0045 | −0.0001 | 0.0005 |
| −0.210 | 5.50×10¹⁷ | 0.0538 | −0.0060 | 0.0001 | 0.0098 | −0.0003 | 0.0010 |
| −0.190 | 1.19×10¹⁸ | 0.1165 | −0.0129 | 0.0002 | 0.0213 | −0.0007 | 0.0022 |
| −0.170 | 2.58×10¹⁸ | 0.2523 | −0.0279 | 0.0004 | 0.0461 | −0.0014 | 0.0047 |
| −0.150 | 5.59×10¹⁸ | 0.5459 | −0.0605 | 0.0008 | 0.0998 | −0.0031 | 0.0101 |
| −0.130 | 1.21×10¹⁹ | 1.1789 | −0.1306 | 0.0018 | 0.2157 | −0.0067 | 0.0218 |
| −0.110 | 2.61×10¹⁹ | 2.5350 | −0.2809 | 0.0039 | 0.4645 | −0.0144 | 0.0469 |
| −0.090 | 5.61×10¹⁹ | 5.4013 | −0.5985 | 0.0084 | 0.9924 | −0.0306 | 0.0999 |

Between those rows, the 1.0×10¹⁷ holes per cm³ of a net doping of 10¹⁷ have this σ/τ, in the same unit:

```
    0.009772    -0.001083     0.000015
   -0.001083     0.001786    -0.000055
    0.000015    -0.000055     0.000181
```

Dividing by ne²/mₑ = 0.2818, also in that unit, gives 1/m in 1/mₑ:

```
    0.03468    -0.00384     0.00005
   -0.00384     0.00634    -0.00020
    0.00005    -0.00020     0.00064
```

Its principal masses are 28 along [1 0 0], over 30 along [0 1 0] and over 30 along [−1 0 2]. The conductivity mass of grains side by side is their harmonic mean, 72.0 mₑ, which says only that the band is flat and its carriers are localised. The Fermi level lies 0.254 eV from the edge, inside the gap, where one parabolic band of free electrons would hold 1.35×10¹⁵ per cm³. The density-of-states mass is therefore (1.00×10¹⁷/1.35×10¹⁵)^(2/3) = 17.6 mₑ.

With four different tenths of the k-points left out of the fit, though never the two at the edges, the conductivity mass is 72.02, 71.99, 72.16 and 72.06. Its largest change, 0.15 mₑ, is taken as the error from the sampling.

For electrons at 300 K, BoltzTraP2 returned these densities and conductivities, with σ/τ in 10¹⁶ S/(m s):

| Fermi level into the band (eV) | Electrons per cm³ | xx | xy | xz | yy | yz | zz |
| --- | --- | --- | --- | --- | --- | --- | --- |
| −0.270 | 1.13×10¹⁶ | 0.0034 | −0.0008 | 0.0001 | 0.0048 | 0.0000 | 0.0003 |
| −0.250 | 2.46×10¹⁶ | 0.0074 | −0.0018 | 0.0002 | 0.0104 | 0.0000 | 0.0007 |
| −0.230 | 5.33×10¹⁶ | 0.0160 | −0.0039 | 0.0004 | 0.0226 | 0.0000 | 0.0015 |
| −0.210 | 1.16×10¹⁷ | 0.0348 | −0.0084 | 0.0008 | 0.0491 | −0.0001 | 0.0033 |
| −0.190 | 2.50×10¹⁷ | 0.0753 | −0.0183 | 0.0017 | 0.1063 | −0.0002 | 0.0072 |
| −0.170 | 5.43×10¹⁷ | 0.1633 | −0.0396 | 0.0037 | 0.2304 | −0.0005 | 0.0157 |
| −0.150 | 1.18×10¹⁸ | 0.3536 | −0.0857 | 0.0080 | 0.4990 | −0.0010 | 0.0340 |
| −0.130 | 2.55×10¹⁸ | 0.7651 | −0.1854 | 0.0172 | 1.0799 | −0.0023 | 0.0734 |
| −0.110 | 5.51×10¹⁸ | 1.6524 | −0.4000 | 0.0370 | 2.3321 | −0.0049 | 0.1579 |
| −0.090 | 1.19×10¹⁹ | 3.5534 | −0.8585 | 0.0791 | 5.0147 | −0.0103 | 0.3373 |
| −0.070 | 2.55×10¹⁹ | 7.5726 | −1.8214 | 0.1664 | 10.6855 | −0.0215 | 0.7084 |
| −0.050 | 5.40×10¹⁹ | 15.8401 | −3.7741 | 0.3387 | 22.3456 | −0.0428 | 1.4379 |

Between those rows, the 1.0×10¹⁷ electrons per cm³ of a net doping of 10¹⁷ have this σ/τ, in the same unit:

```
    0.030087    -0.007296     0.000678
   -0.007296     0.042465    -0.000089
    0.000678    -0.000089     0.002892
```

Dividing by ne²/mₑ = 0.2818, also in that unit, gives 1/m in 1/mₑ:

```
    0.10677    -0.02589     0.00240
   -0.02589     0.15069    -0.00032
    0.00240    -0.00032     0.01026
```

Its principal masses are 6.1 along (−0.42, 0.91, −0.01), 11 along [2 1 0] and over 30 along (−0.03, 0.00, 1.00). The conductivity mass of grains side by side is their harmonic mean, 11.2 mₑ. The Fermi level lies 0.214 eV from the edge, inside the gap, where one parabolic band of free electrons would hold 6.44×10¹⁵ per cm³. The density-of-states mass is therefore (1.00×10¹⁷/6.44×10¹⁵)^(2/3) = 6.22 mₑ.

With four different tenths of the k-points left out of the fit, though never the two at the edges, the conductivity mass is 11.20, 11.20, 11.21 and 11.22. Its largest change, 0.011 mₑ, is taken as the error from the sampling. BoltzTraP2's four fits and sums, for both carriers, took 35 s on 4 CPUs (AMD EPYC).

Hotter carriers reach further from the edge, where a band is no longer a parabola and other valleys begin:

| Carriers | T (K) | Lightest | Middle | Heaviest | Conductivity mass | Density-of-states mass |
| --- | --- | --- | --- | --- | --- | --- |
| holes | 300 | 28.4 | over 30 | over 30 | over 30 | 17.6 |
| holes | 600 | over 30 | over 30 | over 30 | over 30 | 12.7 |
| holes | 900 | over 30 | over 30 | over 30 | over 30 | 11.2 |
| electrons | 300 | 6.15 | 10.5 | over 30 | 11.2 | 6.22 |
| electrons | 600 | 12.8 | 20.0 | over 30 | 22.6 | 5.92 |
| electrons | 900 | 20.1 | 29.7 | over 30 | over 30 | 5.26 |

### The undoped crystal

A band holds carriers as N = 2(m kT/2πħ²)^(3/2) levels at its edge would, with m the density-of-states mass above. Heat then excites nᵢ = √(N_c N_v) exp(−E_g/2kT) of each kind. The gap is 6.081 + 6.155 = 12.236 eV, with the correction from the dielectric-dependent hybrid of r²SCAN, and is kept at its value for atoms at rest. Hybrids differ in how much exact exchange they mix in, and so in the gap. In the calculation of this polymorph's optics, HSE06 widens it by 7.836 − 6.074 = 1.762 eV. That would multiply nᵢ at 300 K by exp((6.155 − 1.762) eV/2kT), which is about 7.9×10³⁶, and shows how uncertain nᵢ is.

| T (K) | N_c (per cm³) | N_v (per cm³) | E_g/2kT | nᵢ (per cm³) | Fermi level above the valence top (eV) |
| --- | --- | --- | --- | --- | --- |
| 300 | 3.90×10²⁰ | 1.86×10²¹ | 236.65 | 1.42×10⁻⁸² | 6.138 |
| 600 | 1.02×10²¹ | 3.23×10²¹ | 118.33 | 7.42×10⁻³¹ | 6.148 |
| 900 | 1.57×10²¹ | 4.89×10²¹ | 78.88 | 1.53×10⁻¹³ | 6.162 |

### Limits

A mass's error bar is its largest change when a tenth of the k-points is left out of the fit. That covers the sampling alone, and not the functional or the model. No Boltzmann mobility is given for holes. The holes' conductivity mass is over 3 electron masses, so they would go only about an atomic spacing between collisions, and band transport doesn't describe them. No Boltzmann mobility is given for electrons. The electrons' conductivity mass is over 3 electron masses, so they would go only about an atomic spacing between collisions, and band transport doesn't describe them. Whether the crystal can be doped is a question for its defects.
